# Simulated properties of Ca2Mn2Al6Fe5HgO20, polymorph F1 (part 2 of 3)

The nominal charges in Ca2Mn2Al6Fe5HgO20 are Ca +2, Mn +3, Al +3, Fe +2, Hg +2 and O -2. A structure search gave the polymorphs and their orderings their names. “The learned potential” is the interatomic potential of that search. PET-MAD and PET-OMat are open learned potentials, and are named wherever they're used. Our DFT code, like VASP, is a plane-wave DFT code. These logs supplement a report on the compound, whose other calculations supply the inputs that aren't derived here.

## Molecular dynamics of Ca2Mn2Al6Fe5HgO20, polymorph F1

Classical molecular dynamics in a learned interatomic potential, by velocity Verlet with stochastic rescaling of the velocities and of the cell, which sample the constant-temperature, constant-pressure ensemble. It asks whether the structure survives heat, where it melts, and how its atoms move. The nuclei are classical, which overstates the heat capacity and the expansion of light or stiffly bound atoms near room temperature, and understates their motion. The potential has no explicit electrons or spins. The runs last tens of picoseconds in small boxes, so surviving them shows that nothing happens quickly, and says nothing of slow decomposition.

Polymorph F1 has several orderings. Only F1-2 was run, and it stands for orderings that have 95% of the weight at 300 K. No run is long enough for the orderings to come to equilibrium, so each keeps the one that it began with unless atoms are seen to move.

### The box

Relaxed again in the learned potential, the cell has 36 atoms, with a = 5.797, b = 5.827 and c = 14.274 Å, α = 99.2°, β = 90.2° and γ = 119.5°. Its volume is 11.453 Å³ per atom, 0.3% less than in r²SCAN+rVV10. This is the smallest cell with its shortest edges, and all directions below refer to it.

| Atom | Element | x | y | z |
| --- | --- | --- | --- | --- |
| 1 | O | 0.9183 | 0.8032 | 0.8393 |
| 2 | O | 0.4322 | 0.3301 | 0.8270 |
| 3 | O | 0.3038 | 0.5635 | 0.3299 |
| 4 | O | 0.8051 | 0.5727 | 0.3439 |
| 5 | O | 0.2013 | 0.8656 | 0.5013 |
| 6 | O | 0.9276 | 0.3193 | 0.8254 |
| 7 | O | 0.5347 | 0.5358 | 0.6772 |
| 8 | O | 0.8785 | 0.3611 | 0.1787 |
| 9 | O | 0.3008 | 0.0668 | 0.3303 |
| 10 | O | 0.6348 | 0.2989 | 0.5011 |
| 11 | O | 0.4199 | 0.8036 | 0.8391 |
| 12 | O | 0.0988 | 0.1062 | 0.6735 |
| 13 | O | 0.8512 | 0.1668 | 0.9879 |
| 14 | O | 0.4457 | 0.8358 | 0.1101 |
| 15 | O | 0.6701 | 0.8155 | 0.4856 |
| 16 | O | 0.5421 | 0.1058 | 0.6745 |
| 17 | O | 0.0547 | 0.5769 | 0.6931 |
| 18 | O | 0.9481 | 0.8881 | 0.1204 |
| 19 | O | 0.7996 | 0.0610 | 0.3309 |
| 20 | O | 0.1975 | 0.3031 | 0.5012 |
| 21 | Al | 0.7855 | 0.0686 | 0.0966 |
| 22 | Al | 0.7395 | 0.4494 | 0.7592 |
| 23 | Al | 0.3686 | 0.2008 | 0.5897 |
| 24 | Al | 0.7711 | 0.0082 | 0.8695 |
| 25 | Al | 0.9548 | 0.3827 | 0.2979 |
| 26 | Al | 0.2441 | 0.4495 | 0.7589 |
| 27 | Ca | 0.6127 | 0.6170 | 0.2069 |
| 28 | Ca | 0.0858 | 0.6385 | 0.9743 |
| 29 | Mn | 0.0222 | 0.5174 | 0.5502 |
| 30 | Mn | 0.7103 | 0.8859 | 0.6293 |
| 31 | Fe | 0.2450 | 0.9558 | 0.7641 |
| 32 | Fe | 0.9898 | 0.9474 | 0.4150 |
| 33 | Fe | 0.2543 | 0.9528 | 0.1940 |
| 34 | Fe | 0.4856 | 0.4419 | 0.4155 |
| 35 | Fe | 0.4870 | 0.9425 | 0.4112 |
| 36 | Hg | 0.4244 | 0.3183 | 0.0017 |

It was repeated 3×3×1 times, which gives 324 atoms and a box 14.0 Å wide at its narrowest. The time step was 2 fs, set by the lightest atom.

### Heating until it flows

Three independent runs began at 100 K and were heated at 20 K/ps at zero pressure, with the cell free to change size and shape. The first run's table has every element. Each row is a mean over 2 ps. An element's order is the projection of its 20 strongest Bragg amplitudes on those of the crystal at rest, Re Σ F(hkl) F₀(hkl)* / Σ |F₀(hkl)|². Vibration lowers it gently, and melting takes it to 0. Its move is the mean squared shift, in Å², of its atoms' mean positions since two rows before. The order counts as lost from where its mean over the atoms stays under 0.25, which sliding layers or turning groups can bring about too. The box flows from where every element's move stays over 1.5 Å².

| T (K) | Enthalpy (meV/atom) | V (Å³/atom) | O order | Al order | Ca order | Mn order | Fe order | Hg order | Mean order | O move | Al move | Ca move | Mn move | Fe move | Hg move |
| --- | --- | --- | --- | --- | --- | --- | --- | --- | --- | --- | --- | --- | --- | --- | --- |
| 120 | 0.0 | 11.491 | 0.99 | 1.00 | 0.99 | 1.00 | 1.00 | 0.99 | 0.99 | 0.00 | 0.00 | 0.00 | 0.00 | 0.00 | 0.00 |
| 160 | 10.7 | 11.505 | 0.99 | 1.00 | 0.99 | 1.00 | 0.99 | 0.99 | 0.99 | 0.00 | 0.00 | 0.00 | 0.00 | 0.00 | 0.00 |
| 200 | 21.1 | 11.509 | 0.99 | 0.99 | 0.99 | 0.99 | 0.99 | 0.99 | 0.99 | 0.00 | 0.00 | 0.00 | 0.00 | 0.00 | 0.00 |
| 240 | 31.7 | 11.520 | 0.98 | 0.99 | 0.98 | 0.99 | 0.99 | 0.99 | 0.99 | 0.00 | 0.00 | 0.00 | 0.00 | 0.00 | 0.00 |
| 280 | 42.3 | 11.552 | 0.98 | 0.99 | 0.96 | 0.99 | 0.99 | 0.99 | 0.98 | 0.01 | 0.00 | 0.02 | 0.00 | 0.00 | 0.00 |
| 320 | 52.0 | 11.551 | 0.97 | 0.99 | 0.96 | 0.99 | 0.99 | 0.98 | 0.98 | 0.01 | 0.00 | 0.02 | 0.00 | 0.00 | 0.00 |
| 360 | 63.0 | 11.579 | 0.97 | 0.98 | 0.95 | 0.99 | 0.98 | 0.98 | 0.97 | 0.00 | 0.00 | 0.00 | 0.00 | 0.00 | 0.00 |
| 400 | 71.8 | 11.584 | 0.97 | 0.98 | 0.94 | 0.99 | 0.98 | 0.98 | 0.97 | 0.01 | 0.00 | 0.03 | 0.00 | 0.00 | 0.01 |
| 440 | 82.9 | 11.596 | 0.96 | 0.98 | 0.94 | 0.99 | 0.98 | 0.97 | 0.97 | 0.01 | 0.00 | 0.02 | 0.00 | 0.00 | 0.00 |
| 480 | 93.4 | 11.603 | 0.96 | 0.98 | 0.94 | 0.99 | 0.98 | 0.97 | 0.97 | 0.00 | 0.00 | 0.00 | 0.00 | 0.00 | 0.00 |
| 520 | 101.6 | 11.617 | 0.96 | 0.97 | 0.93 | 0.98 | 0.98 | 0.98 | 0.96 | 0.02 | 0.01 | 0.04 | 0.00 | 0.00 | 0.01 |
| 560 | 112.0 | 11.635 | 0.95 | 0.98 | 0.93 | 0.98 | 0.97 | 0.98 | 0.96 | 0.01 | 0.00 | 0.02 | 0.00 | 0.00 | 0.01 |
| 600 | 127.5 | 11.633 | 0.95 | 0.98 | 0.93 | 0.98 | 0.97 | 0.98 | 0.96 | 0.01 | 0.00 | 0.02 | 0.00 | 0.00 | 0.01 |
| 640 | 136.4 | 11.674 | 0.95 | 0.97 | 0.93 | 0.98 | 0.97 | 0.98 | 0.96 | 0.01 | 0.00 | 0.02 | 0.00 | 0.00 | 0.01 |
| 680 | 150.7 | 11.660 | 0.94 | 0.97 | 0.92 | 0.98 | 0.97 | 0.97 | 0.95 | 0.01 | 0.00 | 0.01 | 0.00 | 0.00 | 0.00 |
| 720 | 155.7 | 11.693 | 0.94 | 0.97 | 0.92 | 0.98 | 0.97 | 0.96 | 0.95 | 0.01 | 0.00 | 0.02 | 0.00 | 0.00 | 0.01 |
| 760 | 170.6 | 11.714 | 0.94 | 0.96 | 0.93 | 0.98 | 0.97 | 0.97 | 0.95 | 0.00 | 0.00 | 0.01 | 0.00 | 0.00 | 0.01 |
| 800 | 177.7 | 11.738 | 0.94 | 0.97 | 0.92 | 0.97 | 0.96 | 0.96 | 0.95 | 0.01 | 0.00 | 0.01 | 0.00 | 0.00 | 0.01 |
| 840 | 189.7 | 11.732 | 0.93 | 0.97 | 0.91 | 0.97 | 0.96 | 0.96 | 0.94 | 0.01 | 0.00 | 0.03 | 0.00 | 0.01 | 0.01 |
| 880 | 201.1 | 11.769 | 0.93 | 0.96 | 0.91 | 0.97 | 0.96 | 0.96 | 0.94 | 0.00 | 0.00 | 0.01 | 0.00 | 0.00 | 0.01 |
| 920 | 215.0 | 11.758 | 0.93 | 0.96 | 0.89 | 0.97 | 0.95 | 0.96 | 0.94 | 0.01 | 0.00 | 0.02 | 0.00 | 0.01 | 0.01 |
| 960 | 216.9 | 11.741 | 0.92 | 0.97 | 0.90 | 0.97 | 0.95 | 0.96 | 0.94 | 0.00 | 0.00 | 0.01 | 0.00 | 0.00 | 0.01 |
| 1000 | 241.2 | 11.792 | 0.92 | 0.96 | 0.89 | 0.97 | 0.95 | 0.95 | 0.93 | 0.00 | 0.00 | 0.01 | 0.00 | 0.00 | 0.01 |
| 1040 | 250.2 | 11.815 | 0.92 | 0.97 | 0.90 | 0.97 | 0.95 | 0.94 | 0.93 | 0.00 | 0.00 | 0.01 | 0.00 | 0.01 | 0.01 |
| 1080 | 265.6 | 11.858 | 0.91 | 0.95 | 0.88 | 0.96 | 0.94 | 0.93 | 0.92 | 0.01 | 0.00 | 0.01 | 0.00 | 0.00 | 0.01 |
| 1120 | 270.6 | 11.809 | 0.91 | 0.96 | 0.90 | 0.96 | 0.94 | 0.96 | 0.93 | 0.00 | 0.00 | 0.01 | 0.00 | 0.00 | 0.00 |
| 1160 | 274.0 | 11.825 | 0.90 | 0.95 | 0.88 | 0.95 | 0.94 | 0.95 | 0.92 | 0.01 | 0.00 | 0.02 | 0.00 | 0.01 | 0.01 |
| 1200 | 297.6 | 11.862 | 0.89 | 0.95 | 0.88 | 0.96 | 0.94 | 0.93 | 0.91 | 0.00 | 0.00 | 0.01 | 0.00 | 0.00 | 0.01 |
| 1240 | 308.7 | 11.911 | 0.89 | 0.95 | 0.86 | 0.96 | 0.93 | 0.92 | 0.91 | 0.01 | 0.00 | 0.02 | 0.00 | 0.01 | 0.02 |
| 1280 | 314.4 | 11.890 | 0.89 | 0.94 | 0.87 | 0.96 | 0.93 | 0.93 | 0.91 | 0.01 | 0.00 | 0.02 | 0.00 | 0.00 | 0.02 |
| 1320 | 329.7 | 11.989 | 0.88 | 0.94 | 0.85 | 0.96 | 0.93 | 0.92 | 0.90 | 0.00 | 0.00 | 0.01 | 0.00 | 0.00 | 0.02 |
| 1360 | 333.2 | 11.934 | 0.89 | 0.94 | 0.87 | 0.96 | 0.94 | 0.94 | 0.91 | 0.01 | 0.00 | 0.01 | 0.00 | 0.00 | 0.01 |
| 1400 | 350.7 | 11.950 | 0.87 | 0.93 | 0.87 | 0.95 | 0.92 | 0.94 | 0.89 | 0.01 | 0.00 | 0.02 | 0.00 | 0.01 | 0.02 |
| 1440 | 366.0 | 11.978 | 0.88 | 0.95 | 0.84 | 0.94 | 0.92 | 0.92 | 0.90 | 0.00 | 0.00 | 0.02 | 0.00 | 0.00 | 0.02 |
| 1480 | 383.7 | 12.037 | 0.86 | 0.93 | 0.83 | 0.95 | 0.91 | 0.91 | 0.89 | 0.01 | 0.00 | 0.02 | 0.00 | 0.01 | 0.02 |
| 1520 | 383.7 | 12.022 | 0.86 | 0.94 | 0.84 | 0.95 | 0.92 | 0.91 | 0.89 | 0.01 | 0.00 | 0.04 | 0.00 | 0.00 | 0.02 |
| 1560 | 387.7 | 12.002 | 0.86 | 0.93 | 0.86 | 0.95 | 0.92 | 0.93 | 0.88 | 0.01 | 0.01 | 0.02 | 0.00 | 0.01 | 0.02 |
| 1600 | 412.8 | 12.099 | 0.85 | 0.94 | 0.80 | 0.94 | 0.91 | 0.91 | 0.88 | 0.01 | 0.00 | 0.04 | 0.00 | 0.01 | 0.02 |
| 1640 | 414.8 | 12.054 | 0.85 | 0.93 | 0.80 | 0.94 | 0.90 | 0.88 | 0.87 | 0.01 | 0.00 | 0.03 | 0.00 | 0.01 | 0.03 |
| 1680 | 427.1 | 12.042 | 0.84 | 0.93 | 0.79 | 0.95 | 0.90 | 0.86 | 0.87 | 0.01 | 0.00 | 0.03 | 0.00 | 0.01 | 0.04 |
| 1720 | 441.1 | 12.126 | 0.83 | 0.92 | 0.82 | 0.94 | 0.90 | 0.88 | 0.86 | 0.01 | 0.00 | 0.05 | 0.00 | 0.01 | 0.04 |
| 1760 | 464.4 | 12.111 | 0.83 | 0.93 | 0.79 | 0.94 | 0.90 | 0.88 | 0.86 | 0.01 | 0.00 | 0.07 | 0.00 | 0.01 | 0.09 |
| 1800 | 472.5 | 12.124 | 0.83 | 0.93 | 0.82 | 0.93 | 0.90 | 0.89 | 0.86 | 0.01 | 0.01 | 0.03 | 0.00 | 0.01 | 0.04 |
| 1840 | 465.7 | 12.108 | 0.84 | 0.93 | 0.80 | 0.93 | 0.89 | 0.91 | 0.87 | 0.01 | 0.00 | 0.04 | 0.00 | 0.01 | 0.04 |
| 1880 | 489.1 | 12.147 | 0.81 | 0.91 | 0.70 | 0.93 | 0.88 | 0.79 | 0.84 | 0.02 | 0.01 | 0.67 | 0.00 | 0.23 | 0.57 |
| 1920 | 501.6 | 12.090 | 0.79 | 0.90 | 0.69 | 0.92 | 0.86 | 0.76 | 0.82 | 0.04 | 0.02 | 0.95 | 0.00 | 0.29 | 0.81 |
| 1960 | 521.6 | 12.238 | 0.79 | 0.90 | 0.65 | 0.92 | 0.86 | 0.77 | 0.82 | 0.01 | 0.00 | 0.10 | 0.00 | 0.02 | 0.06 |
| 2000 | 546.4 | 12.307 | 0.77 | 0.89 | 0.70 | 0.91 | 0.86 | 0.79 | 0.81 | 0.02 | 0.01 | 0.20 | 0.00 | 0.06 | 0.19 |
| 2040 | 552.7 | 12.293 | 0.78 | 0.90 | 0.74 | 0.91 | 0.86 | 0.84 | 0.82 | 0.03 | 0.01 | 0.72 | 0.01 | 0.23 | 0.58 |
| 2080 | 555.9 | 12.260 | 0.77 | 0.90 | 0.75 | 0.90 | 0.86 | 0.86 | 0.81 | 0.03 | 0.01 | 0.57 | 0.01 | 0.19 | 0.46 |
| 2120 | 566.4 | 12.291 | 0.78 | 0.90 | 0.74 | 0.90 | 0.86 | 0.84 | 0.82 | 0.02 | 0.01 | 0.06 | 0.01 | 0.02 | 0.06 |
| 2160 | 580.1 | 12.357 | 0.77 | 0.90 | 0.70 | 0.90 | 0.85 | 0.83 | 0.81 | 0.01 | 0.01 | 0.10 | 0.01 | 0.03 | 0.09 |
| 2200 | 593.0 | 12.384 | 0.77 | 0.90 | 0.72 | 0.88 | 0.85 | 0.86 | 0.81 | 0.02 | 0.01 | 0.07 | 0.02 | 0.02 | 0.04 |
| 2240 | 626.9 | 12.517 | 0.72 | 0.87 | 0.68 | 0.88 | 0.84 | 0.79 | 0.77 | 0.11 | 0.04 | 0.31 | 0.01 | 0.05 | 0.38 |
| 2280 | 637.6 | 12.449 | 0.68 | 0.85 | 0.61 | 0.88 | 0.81 | 0.64 | 0.73 | 0.27 | 0.10 | 0.59 | 0.02 | 0.31 | 0.81 |
| 2320 | 666.4 | 12.592 | 0.62 | 0.81 | 0.47 | 0.86 | 0.76 | 0.48 | 0.67 | 0.57 | 0.14 | 1.23 | 0.02 | 0.46 | 1.02 |
| 2360 | 699.5 | 12.647 | 0.63 | 0.81 | 0.54 | 0.87 | 0.77 | 0.51 | 0.69 | 0.53 | 0.15 | 0.50 | 0.02 | 0.12 | 0.71 |
| 2400 | 695.2 | 12.676 | 0.59 | 0.78 | 0.51 | 0.83 | 0.74 | 0.48 | 0.65 | 0.63 | 0.19 | 0.76 | 0.04 | 0.25 | 1.43 |
| 2440 | 708.2 | 12.653 | 0.60 | 0.79 | 0.50 | 0.80 | 0.73 | 0.36 | 0.65 | 0.81 | 0.14 | 1.37 | 0.08 | 0.53 | 1.98 |
| 2480 | 726.3 | 12.722 | 0.60 | 0.79 | 0.36 | 0.82 | 0.71 | 0.30 | 0.64 | 0.41 | 0.17 | 2.25 | 0.09 | 0.83 | 3.69 |
| 2520 | 710.1 | 12.752 | 0.59 | 0.74 | 0.38 | 0.83 | 0.68 | 0.28 | 0.62 | 0.24 | 0.20 | 1.11 | 0.08 | 0.51 | 6.95 |
| 2560 | 804.2 | 13.098 | 0.41 | 0.63 | 0.31 | 0.68 | 0.53 | 0.23 | 0.47 | 0.67 | 0.45 | 1.77 | 0.19 | 0.81 | 4.23 |
| 2600 | 877.8 | 14.079 | 0.05 | 0.16 | 0.12 | 0.18 | 0.12 | 0.05 | 0.09 | 3.75 | 2.82 | 4.82 | 5.29 | 3.63 | 10.28 |
| 2640 | 882.7 | 14.027 | -0.01 | 0.02 | 0.04 | 0.05 | 0.01 | 0.09 | 0.01 | 6.22 | 5.79 | 10.64 | 10.08 | 8.48 | 9.28 |
| 2680 | 940.7 | 14.355 | 0.00 | -0.01 | 0.02 | 0.01 | 0.01 | 0.08 | 0.00 | 7.45 | 6.03 | 11.05 | 12.86 | 11.46 | 8.31 |
| 2720 | 944.4 | 14.278 | 0.01 | -0.01 | 0.04 | 0.04 | 0.02 | 0.05 | 0.01 | 9.67 | 5.08 | 10.61 | 13.54 | 12.95 | 10.96 |
| 2760 | 974.6 | 14.646 | 0.01 | 0.01 | 0.00 | -0.03 | 0.00 | 0.05 | 0.00 | 11.27 | 6.94 | 12.03 | 12.11 | 12.44 | 13.53 |

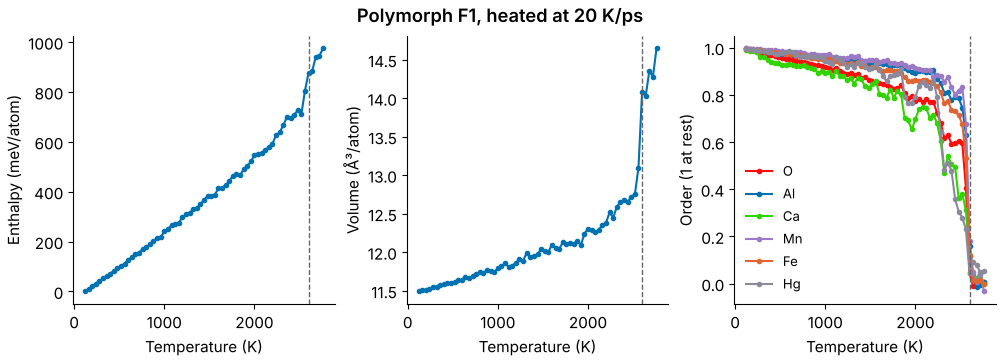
The enthalpy (from the first point), volume and each element's order as polymorph F1 is heated at 20 K/ps in the learned potential. The dashed line, at 2600 K, is where the order's mean over the atoms falls under 0.25 for good.

Heated at 20 K/ps, the crystal lost its order at about 2600 K and flowed from there. A perfect crystal with no surface superheats at this rate, so it would melt below where it flowed.

Another run, with the order's mean over the atoms, and the least move among the elements:

| T (K) | Enthalpy (meV/atom) | V (Å³/atom) | Mean order | Move |
| --- | --- | --- | --- | --- |
| 120 | 0.0 | 11.501 | 0.99 | 0.00 |
| 160 | 9.3 | 11.503 | 0.99 | 0.00 |
| 200 | 20.5 | 11.492 | 0.99 | 0.00 |
| 240 | 32.5 | 11.522 | 0.98 | 0.00 |
| 280 | 40.8 | 11.539 | 0.97 | 0.00 |
| 320 | 49.5 | 11.548 | 0.97 | 0.00 |
| 360 | 63.7 | 11.576 | 0.97 | 0.00 |
| 400 | 72.4 | 11.576 | 0.97 | 0.00 |
| 440 | 84.6 | 11.603 | 0.97 | 0.00 |
| 480 | 92.8 | 11.619 | 0.97 | 0.00 |
| 520 | 101.5 | 11.661 | 0.97 | 0.00 |
| 560 | 121.6 | 11.675 | 0.96 | 0.00 |
| 600 | 123.9 | 11.671 | 0.96 | 0.00 |
| 640 | 138.7 | 11.635 | 0.95 | 0.00 |
| 680 | 143.9 | 11.691 | 0.95 | 0.00 |
| 720 | 157.9 | 11.717 | 0.95 | 0.00 |
| 760 | 175.8 | 11.705 | 0.94 | 0.00 |
| 800 | 181.2 | 11.708 | 0.94 | 0.00 |
| 840 | 192.4 | 11.715 | 0.94 | 0.00 |
| 880 | 207.8 | 11.801 | 0.94 | 0.00 |
| 920 | 216.0 | 11.766 | 0.93 | 0.00 |
| 960 | 229.9 | 11.763 | 0.93 | 0.00 |
| 1000 | 235.6 | 11.801 | 0.93 | 0.00 |
| 1040 | 236.3 | 11.839 | 0.93 | 0.00 |
| 1080 | 257.3 | 11.810 | 0.92 | 0.00 |
| 1120 | 266.3 | 11.887 | 0.91 | 0.00 |
| 1160 | 284.7 | 11.917 | 0.91 | 0.00 |
| 1200 | 287.1 | 11.846 | 0.92 | 0.00 |
| 1240 | 300.0 | 11.896 | 0.91 | 0.00 |
| 1280 | 319.6 | 11.912 | 0.90 | 0.00 |
| 1320 | 318.9 | 11.927 | 0.90 | 0.00 |
| 1360 | 345.6 | 11.988 | 0.89 | 0.00 |
| 1400 | 349.4 | 11.984 | 0.90 | 0.00 |
| 1440 | 357.0 | 11.984 | 0.90 | 0.00 |
| 1480 | 364.4 | 12.004 | 0.89 | 0.00 |
| 1520 | 389.7 | 12.036 | 0.89 | 0.00 |
| 1560 | 397.2 | 12.057 | 0.88 | 0.00 |
| 1600 | 423.9 | 12.075 | 0.87 | 0.00 |
| 1640 | 431.0 | 12.076 | 0.88 | 0.00 |
| 1680 | 440.2 | 12.091 | 0.87 | 0.00 |
| 1720 | 455.5 | 12.127 | 0.86 | 0.00 |
| 1760 | 456.3 | 12.091 | 0.87 | 0.00 |
| 1800 | 466.3 | 12.143 | 0.85 | 0.00 |
| 1840 | 518.3 | 12.198 | 0.84 | 0.00 |
| 1880 | 494.2 | 12.242 | 0.83 | 0.00 |
| 1920 | 516.8 | 12.260 | 0.83 | 0.00 |
| 1960 | 531.4 | 12.230 | 0.83 | 0.01 |
| 2000 | 538.9 | 12.263 | 0.82 | 0.00 |
| 2040 | 533.6 | 12.247 | 0.83 | 0.01 |
| 2080 | 575.4 | 12.317 | 0.81 | 0.01 |
| 2120 | 580.3 | 12.343 | 0.81 | 0.01 |
| 2160 | 590.6 | 12.365 | 0.79 | 0.01 |
| 2200 | 583.3 | 12.363 | 0.80 | 0.01 |
| 2240 | 610.3 | 12.322 | 0.80 | 0.01 |
| 2280 | 634.3 | 12.520 | 0.77 | 0.01 |
| 2320 | 619.2 | 12.350 | 0.78 | 0.01 |
| 2360 | 598.1 | 12.394 | 0.80 | 0.01 |
| 2400 | 676.7 | 12.562 | 0.74 | 0.02 |
| 2440 | 696.9 | 12.636 | 0.71 | 0.07 |
| 2480 | 761.0 | 12.839 | 0.63 | 0.17 |
| 2520 | 792.4 | 13.184 | 0.44 | 0.46 |
| 2560 | 858.3 | 14.233 | 0.10 | 2.40 |
| 2600 | 890.4 | 14.684 | 0.04 | 4.81 |
| 2640 | 910.7 | 14.429 | 0.02 | 4.11 |
| 2680 | 903.8 | 14.172 | 0.00 | 4.78 |
| 2720 | 941.9 | 14.196 | 0.00 | 4.84 |

Another run, with the order's mean over the atoms, and the least move among the elements:

| T (K) | Enthalpy (meV/atom) | V (Å³/atom) | Mean order | Move |
| --- | --- | --- | --- | --- |
| 120 | 0.0 | 11.501 | 0.99 | 0.00 |
| 160 | 10.0 | 11.503 | 0.99 | 0.00 |
| 200 | 21.4 | 11.529 | 0.98 | 0.00 |
| 240 | 31.9 | 11.557 | 0.98 | 0.00 |
| 280 | 41.6 | 11.550 | 0.98 | 0.00 |
| 320 | 53.0 | 11.572 | 0.98 | 0.00 |
| 360 | 62.6 | 11.568 | 0.97 | 0.00 |
| 400 | 76.2 | 11.590 | 0.97 | 0.00 |
| 440 | 82.7 | 11.606 | 0.97 | 0.00 |
| 480 | 98.1 | 11.632 | 0.96 | 0.00 |
| 520 | 105.3 | 11.627 | 0.97 | 0.00 |
| 560 | 113.8 | 11.626 | 0.96 | 0.00 |
| 600 | 122.1 | 11.627 | 0.96 | 0.00 |
| 640 | 135.3 | 11.657 | 0.96 | 0.00 |
| 680 | 150.3 | 11.689 | 0.96 | 0.00 |
| 720 | 158.3 | 11.697 | 0.95 | 0.00 |
| 760 | 172.1 | 11.706 | 0.95 | 0.00 |
| 800 | 184.0 | 11.749 | 0.95 | 0.00 |
| 840 | 191.3 | 11.741 | 0.94 | 0.00 |
| 880 | 208.0 | 11.753 | 0.94 | 0.00 |
| 920 | 218.3 | 11.783 | 0.93 | 0.00 |
| 960 | 224.8 | 11.804 | 0.94 | 0.00 |
| 1000 | 240.0 | 11.774 | 0.93 | 0.00 |
| 1040 | 236.7 | 11.814 | 0.93 | 0.00 |
| 1080 | 262.0 | 11.844 | 0.92 | 0.00 |
| 1120 | 260.7 | 11.830 | 0.92 | 0.00 |
| 1160 | 288.2 | 11.879 | 0.91 | 0.00 |
| 1200 | 295.4 | 11.877 | 0.92 | 0.00 |
| 1240 | 298.7 | 11.885 | 0.91 | 0.00 |
| 1280 | 318.2 | 11.911 | 0.90 | 0.00 |
| 1320 | 327.4 | 11.968 | 0.91 | 0.00 |
| 1360 | 343.4 | 11.955 | 0.90 | 0.00 |
| 1400 | 348.7 | 11.927 | 0.90 | 0.00 |
| 1440 | 370.7 | 11.974 | 0.90 | 0.00 |
| 1480 | 361.7 | 11.972 | 0.90 | 0.00 |
| 1520 | 384.9 | 12.027 | 0.89 | 0.00 |
| 1560 | 391.5 | 12.008 | 0.89 | 0.00 |
| 1600 | 413.4 | 12.063 | 0.87 | 0.00 |
| 1640 | 409.3 | 12.055 | 0.88 | 0.00 |
| 1680 | 448.3 | 12.080 | 0.87 | 0.00 |
| 1720 | 466.5 | 12.114 | 0.85 | 0.00 |
| 1760 | 452.1 | 12.200 | 0.85 | 0.00 |
| 1800 | 475.7 | 12.178 | 0.85 | 0.00 |
| 1840 | 485.8 | 12.218 | 0.85 | 0.00 |
| 1880 | 505.7 | 12.118 | 0.84 | 0.00 |
| 1920 | 486.4 | 12.138 | 0.85 | 0.00 |
| 1960 | 513.7 | 12.238 | 0.85 | 0.00 |
| 2000 | 524.6 | 12.247 | 0.82 | 0.00 |
| 2040 | 559.4 | 12.299 | 0.82 | 0.00 |
| 2080 | 559.7 | 12.348 | 0.82 | 0.01 |
| 2120 | 565.1 | 12.239 | 0.82 | 0.00 |
| 2160 | 577.4 | 12.277 | 0.82 | 0.01 |
| 2200 | 599.4 | 12.315 | 0.79 | 0.01 |
| 2240 | 619.7 | 12.441 | 0.78 | 0.01 |
| 2280 | 639.9 | 12.429 | 0.79 | 0.01 |
| 2320 | 662.9 | 12.494 | 0.77 | 0.01 |
| 2360 | 642.0 | 12.445 | 0.78 | 0.01 |
| 2400 | 670.7 | 12.589 | 0.74 | 0.01 |
| 2440 | 694.0 | 12.667 | 0.74 | 0.01 |
| 2480 | 760.8 | 12.828 | 0.61 | 0.04 |
| 2520 | 847.6 | 13.246 | 0.32 | 0.66 |
| 2560 | 876.8 | 13.769 | 0.14 | 1.39 |
| 2600 | 915.6 | 14.215 | 0.05 | 3.14 |
| 2640 | 958.3 | 14.214 | 0.02 | 3.75 |
| 2680 | 971.6 | 14.307 | 0.01 | 6.49 |
| 2720 | 972.8 | 14.315 | 0.02 | 7.53 |
| 2760 | 973.9 | 14.775 | 0.01 | 7.63 |
| 2800 | 947.3 | 14.703 | 0.01 | 7.61 |

Read in the same way, the runs give:

| Run | Order lost (K) | Flows (K) |
| --- | --- | --- |
| 1 | 2600 | 2600 |
| 2 | 2560 | 2560 |
| 3 | 2560 | 2600 |

Over 3 independent heating runs the order was lost at 2573 ± 20 K. That error is the runs' scatter, and leaves out the potential's own. It is the standard error of the mean, or half the step between rows if that is larger.

### The crystal beside its own melt

A second copy of the box was melted, and cooled to 1800 K. That melt and the crystal were each followed there for 8 ps at zero pressure. The enthalpy is from the crystal at rest. Errors are from five blocks, and are doubled, since blocks so short are correlated.

|  | Enthalpy (meV/atom) | V (Å³/atom) |
| --- | --- | --- |
| Crystal | 497.9 ± 6.2 | 12.151 ± 0.055 |
| Melt | 659.9 ± 12.6 | 13.772 ± 0.134 |

So the heat of melting at that temperature is 659.9 − 497.9 = 162 ± 14 meV per atom, and the volume changes by 13.772/12.151 − 1 = 13%. A melt that is thick at that temperature may not have had time to settle, which those errors leave out.

A surface takes away the barrier to melting, so such a melt was stacked on a slab of the crystal 30.7 Å thick, cut across the a axis where that leaves the least dipole. That gave 972 atoms, 49.5 Å long, with two interfaces of 256 Å². Copies settled for 4 ps at each temperature and then ran for 40 ps at zero pressure. Melting takes up heat and freezing gives it out, so the enthalpy shows which side grows. The table has it in meV per atom, from the mean of each run's first three values.

| Time (ps) | 1460 K | 1640 K | 1820 K | 2000 K | 2180 K | 2370 K |
| --- | --- | --- | --- | --- | --- | --- |
| 1 | 6.1 | 2.3 | -1.7 | -5.5 | 5.6 | -23.1 |
| 3 | 4.6 | 0.0 | -4.1 | 7.0 | -4.1 | -5.3 |
| 5 | -10.8 | -2.3 | 5.8 | -1.6 | -1.5 | 28.4 |
| 7 | -11.1 | -7.5 | -6.0 | -7.8 | -2.9 | 39.1 |
| 9 | -5.3 | -6.3 | -4.1 | -1.1 | 7.3 | 57.1 |
| 11 | -9.4 | -8.6 | -9.6 | 12.4 | 19.1 | 38.5 |
| 13 | -13.9 | -11.9 | -0.3 | -5.7 | 36.6 | 45.1 |
| 15 | -13.0 | -4.5 | -9.1 | -8.1 | 19.2 | 37.0 |
| 17 | -13.0 | -7.0 | -6.8 | 8.8 | 28.3 | 45.5 |
| 19 | -19.8 | -12.9 | 4.0 | 13.1 | 37.7 | 49.7 |
| 21 | -15.9 | -15.9 | 6.0 | 25.6 | 57.8 | 36.9 |
| 23 | -17.3 | -2.2 | 10.2 | 11.3 | 61.8 | 30.9 |
| 25 | -11.3 | -3.1 | 3.8 | 8.7 | 56.3 | 33.2 |
| 27 | -14.4 | -7.2 | 13.1 | 21.8 | 61.5 | 48.1 |
| 29 | -12.5 | 1.2 | 3.6 | 12.9 | 66.4 | 45.4 |
| 31 | -21.3 | -6.1 | -1.0 | 26.1 | 49.3 | 52.6 |
| 33 | -21.2 | -2.3 | -9.0 | 28.1 | 63.3 | 48.4 |
| 35 | -26.4 | -6.9 | 4.0 | 35.3 | 72.5 | 57.2 |
| 37 | -19.3 | -3.0 | 7.0 | 18.5 | 58.6 | 42.6 |
| 39 | -25.3 | -14.6 | 17.6 | 25.5 | 55.6 | 42.5 |

The mean of the last three values, over the heat of melting of 162 meV per atom, is the run's rise, which is about the share of the box that melted between those times. It misses what melted sooner, so it can be small in a hot run whose slab has gone. Its error is from the scatter between successive values, taken 1.6 times since they are correlated. The table also gives the share of each element's atoms in the slab that ended within 1.5 Å of where they began, and the share of the melt's atoms within 0.7 Å of the crystal's lattice, carried on beyond its faces, at the start and at the end. A run melts if its rise is over 6% and over twice its error. If instead no element kept 30% of its places, its slab counts as gone, by melting while it settled, provided that a colder run melted. Otherwise it has only left its places, as sliding would do too. It grows if half the melt ends on the lattice, or if the enthalpy fell by 6% and the share on the lattice rose by 10 points, since a cold melt also gives out heat by relaxing.

| T (K) | Rise (%) | O kept (%) | Al kept (%) | Ca kept (%) | Mn kept (%) | Fe kept (%) | Hg kept (%) | Melt on the lattice (%) | Verdict |
| --- | --- | --- | --- | --- | --- | --- | --- | --- | --- |
| 1460 | -15 ± 3 | 94 | 100 | 83 | 92 | 90 | 78 | 6 to 8 | steady |
| 1640 | -5 ± 3 | 91 | 97 | 78 | 100 | 90 | 67 | 6 to 11 | steady |
| 1820 | 6 ± 4 | 84 | 92 | 78 | 86 | 79 | 72 | 9 to 5 | steady |
| 2000 | 16 ± 6 | 50 | 68 | 33 | 64 | 47 | 17 | 7 to 4 | melts |
| 2180 | 38 ± 6 | 4 | 6 | 6 | 0 | 1 | 11 | 4 to 4 | melts |
| 2370 | 29 ± 7 | 1 | 0 | 0 | 0 | 1 | 0 | 3 to 2 | melts |

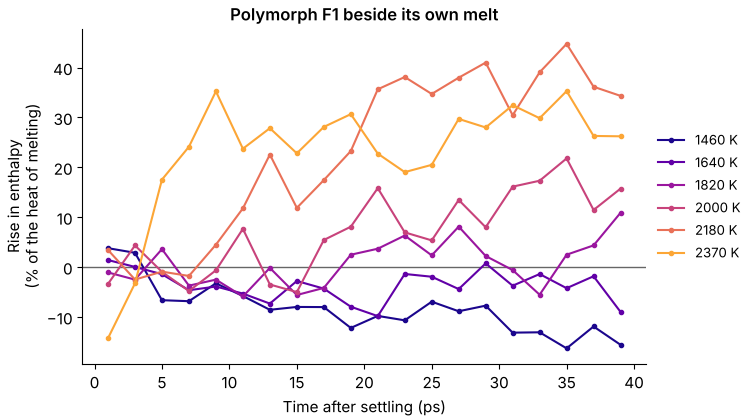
The enthalpy of a box of polymorph F1 and its melt against time, at 6 temperatures, from each run's start and as a share of the heat of melting. A rising line is melting, and a falling one is growth or a relaxing melt. A level line is a slab that neither melts nor grows, or one that has already gone.

Beside its own melt it melted from 2000 K, and at 1820 K did not clearly melt in 40 ps. It was never seen to grow, so the melting point may be well below 2000 K, and below runs in which the slab stood. A complex crystal grows far more slowly than it melts, and a slab this thin can melt a little below the bulk. This is melting to a liquid of the same composition, and a real sample may first split into other compounds, which takes longer than any of these runs.

### Runs at fixed temperatures

Independent runs began from the crystal at rest. Each settled for 10 ps and was measured for 20 ps at zero pressure, and then ran for 20 ps in its mean cell with a weak thermostat, so that the vibrations are undisturbed. The temperatures were chosen from the runs above. The enthalpy is measured from the crystal at rest, and errors are from five blocks.

| T set (K) | T found (K) | Enthalpy (meV/atom) | V (Å³/atom) | a (Å) | b (Å) | c (Å) | α (°) | β (°) | γ (°) |
| --- | --- | --- | --- | --- | --- | --- | --- | --- | --- |
| 300 | 296 | 77.3 ± 0.5 | 11.558 ± 0.001 | 5.816 ± 0.002 | 5.861 ± 0.003 | 14.320 ± 0.006 | 99.41 ± 0.06 | 89.79 ± 0.06 | 119.81 ± 0.05 |
| 700 | 702 | 186.2 ± 0.9 | 11.695 ± 0.004 | 5.833 ± 0.002 | 5.884 ± 0.006 | 14.377 ± 0.011 | 99.28 ± 0.14 | 89.77 ± 0.12 | 119.76 ± 0.04 |
| 1075 | 1072 | 288.4 ± 2.9 | 11.842 ± 0.007 | 5.860 ± 0.004 | 5.905 ± 0.006 | 14.462 ± 0.013 | 99.32 ± 0.19 | 90.03 ± 0.25 | 119.84 ± 0.10 |
| 1450 | 1473 | 403.0 ± 4.0 | 12.007 ± 0.016 | 5.878 ± 0.007 | 5.924 ± 0.007 | 14.536 ± 0.015 | 99.20 ± 0.09 | 90.17 ± 0.10 | 119.63 ± 0.13 |
| 1850 | 1840 | 513.0 ± 3.6 | 12.168 ± 0.008 | 5.901 ± 0.008 | 5.964 ± 0.007 | 14.610 ± 0.009 | 99.25 ± 0.24 | 89.71 ± 0.10 | 119.92 ± 0.09 |

A run that is still changing shows a drift. These are successive tenths of each measured stretch, as the enthalpy in meV per atom and V in Å³ per atom.

| Tenth | 300 K | 700 K | 1075 K | 1450 K | 1850 K |
| --- | --- | --- | --- | --- | --- |
| 1 | 77.8, 11.564 | 187.8, 11.701 | 290.7, 11.854 | 415.6, 12.083 | 506.4, 12.129 |
| 2 | 78.2, 11.552 | 187.1, 11.692 | 294.6, 11.816 | 402.5, 12.050 | 532.5, 12.246 |
| 3 | 76.8, 11.561 | 190.6, 11.705 | 279.6, 11.852 | 405.5, 12.004 | 540.6, 12.197 |
| 4 | 76.4, 11.548 | 186.3, 11.710 | 278.6, 11.824 | 400.7, 12.028 | 496.5, 12.118 |
| 5 | 74.8, 11.573 | 184.6, 11.704 | 285.0, 11.814 | 415.1, 11.984 | 503.3, 12.182 |
| 6 | 76.4, 11.546 | 184.7, 11.683 | 283.8, 11.833 | 413.5, 11.986 | 496.8, 12.099 |
| 7 | 76.0, 11.565 | 189.0, 11.701 | 285.5, 11.839 | 391.9, 11.977 | 504.7, 12.135 |
| 8 | 79.1, 11.550 | 185.2, 11.664 | 295.8, 11.861 | 397.3, 12.005 | 528.7, 12.210 |
| 9 | 80.8, 11.566 | 185.5, 11.713 | 303.3, 11.882 | 397.8, 11.996 | 507.5, 12.185 |
| 10 | 76.7, 11.558 | 181.3, 11.681 | 287.3, 11.849 | 390.1, 11.954 | 513.4, 12.177 |

Straight lines were put through the runs at 300, 700, 1075, 1450 and 1850 K. They take the two coldest runs, and further ones for as long as the framework stands, no element diffuses and the relaxed frame stays within 3 meV per atom of the coldest's (below). A line's slope is Σ (T − T̄) y / Σ (T − T̄)², where T is the temperature found and Σ (T − T̄)² = 1489595 K². With y = ln V, the volume's expansion is 49.791/1489595 = 33 ± 1 × 10⁻⁶/K. The same for a, b and c gives 9 ± 1, 11 ± 1 and 13 ± 1 × 10⁻⁶/K. With y the enthalpy in meV, the heat capacity is 420005/1489595 = 0.2820 meV/K per atom, or 3.27 ± 0.04 k. The errors are from the blocks' errors, or from the points' scatter about the line where that is larger. These are means over that range with classical nuclei, and a classical harmonic crystal has exactly 3 k.

### Whether it survives

The last frame of each run was relaxed at 0 K, cell and all. A crystal that only vibrated returns to its starting energy, one that gathered defects ends above it, and an end below it is a lower structure or distortion that this box can hold. The framework counts as standing if the order's mean over the atoms is over 0.2 and some element's is over 0.3.

| T (K) | O order | Al order | Ca order | Mn order | Fe order | Hg order | Mean order | Relaxed energy (meV/atom) | Relaxed V (Å³/atom) | Atoms off their sites |
| --- | --- | --- | --- | --- | --- | --- | --- | --- | --- | --- |
| 300 | 0.97 | 0.98 | 0.95 | 0.99 | 0.98 | 0.98 | 0.98 | -0.3 | 11.462 | 6 O |
| 700 | 0.94 | 0.97 | 0.92 | 0.98 | 0.97 | 0.96 | 0.95 | -0.3 | 11.462 | 3 O |
| 1075 | 0.91 | 0.96 | 0.88 | 0.97 | 0.94 | 0.94 | 0.92 | 0.4 | 11.460 | 3 O |
| 1450 | 0.87 | 0.94 | 0.84 | 0.94 | 0.92 | 0.92 | 0.89 | 0.5 | 11.461 | 4 O |
| 1850 | 0.83 | 0.92 | 0.78 | 0.94 | 0.90 | 0.85 | 0.86 | 0.4 | 11.459 | 4 O |

The framework stood for 50 ps at 300, 700, 1075, 1450 and 1850 K. That from 1450 K ended 0.5 meV per atom above the starting structure, with 4 atoms more than 0.7 Å from any starting site of their element. That from 1075 K ended level with the starting structure, with 3 atoms more than 0.7 Å from any starting site of their element, and 300, 700 and 1850 K gave such a state too. No element's own diffusion was resolved while the framework stood.

### Thermal motion

The atoms' paths were followed over the last 40 ps of each run.

The mean squared displacement of O, in Å²:

| Time (ps) | 300 K | 700 K | 1075 K | 1450 K | 1850 K |
| --- | --- | --- | --- | --- | --- |
| 0.05 | 0.029 | 0.072 | 0.114 | 0.163 | 0.214 |
| 0.10 | 0.033 | 0.081 | 0.132 | 0.194 | 0.262 |
| 0.15 | 0.035 | 0.090 | 0.147 | 0.217 | 0.289 |
| 0.25 | 0.033 | 0.088 | 0.143 | 0.215 | 0.294 |
| 0.45 | 0.032 | 0.089 | 0.139 | 0.200 | 0.281 |
| 0.75 | 0.035 | 0.088 | 0.138 | 0.204 | 0.284 |
| 1.35 | 0.039 | 0.089 | 0.139 | 0.202 | 0.279 |
| 2.30 | 0.044 | 0.088 | 0.139 | 0.203 | 0.280 |
| 4.00 | 0.048 | 0.088 | 0.136 | 0.208 | 0.288 |
| 6.00 | 0.047 | 0.090 | 0.142 | 0.198 | 0.277 |
| 8.00 | 0.043 | 0.093 | 0.142 | 0.212 | 0.289 |
| 10.00 | 0.044 | 0.090 | 0.138 | 0.196 | 0.281 |
| 12.00 | 0.046 | 0.092 | 0.136 | 0.202 | 0.274 |
| 14.00 | 0.050 | 0.088 | 0.132 | 0.209 | 0.279 |
| 16.00 | 0.055 | 0.088 | 0.138 | 0.208 | 0.286 |

The mean squared displacement of Al, in Å²:

| Time (ps) | 300 K | 700 K | 1075 K | 1450 K | 1850 K |
| --- | --- | --- | --- | --- | --- |
| 0.05 | 0.020 | 0.050 | 0.079 | 0.110 | 0.142 |
| 0.10 | 0.023 | 0.056 | 0.092 | 0.135 | 0.178 |
| 0.15 | 0.022 | 0.056 | 0.093 | 0.140 | 0.187 |
| 0.25 | 0.023 | 0.056 | 0.093 | 0.141 | 0.189 |
| 0.45 | 0.021 | 0.055 | 0.088 | 0.128 | 0.175 |
| 0.75 | 0.022 | 0.055 | 0.089 | 0.133 | 0.179 |
| 1.35 | 0.023 | 0.055 | 0.089 | 0.131 | 0.176 |
| 2.30 | 0.025 | 0.055 | 0.090 | 0.131 | 0.174 |
| 4.00 | 0.027 | 0.054 | 0.088 | 0.131 | 0.184 |
| 6.00 | 0.027 | 0.056 | 0.087 | 0.128 | 0.175 |
| 8.00 | 0.024 | 0.056 | 0.089 | 0.143 | 0.179 |
| 10.00 | 0.025 | 0.054 | 0.088 | 0.127 | 0.177 |
| 12.00 | 0.026 | 0.054 | 0.086 | 0.132 | 0.180 |
| 14.00 | 0.026 | 0.057 | 0.090 | 0.128 | 0.176 |
| 16.00 | 0.030 | 0.055 | 0.088 | 0.139 | 0.171 |

The mean squared displacement of Ca, in Å²:

| Time (ps) | 300 K | 700 K | 1075 K | 1450 K | 1850 K |
| --- | --- | --- | --- | --- | --- |
| 0.05 | 0.036 | 0.085 | 0.130 | 0.175 | 0.218 |
| 0.10 | 0.077 | 0.190 | 0.296 | 0.401 | 0.511 |
| 0.15 | 0.083 | 0.216 | 0.348 | 0.484 | 0.640 |
| 0.25 | 0.069 | 0.199 | 0.342 | 0.496 | 0.702 |
| 0.45 | 0.081 | 0.228 | 0.376 | 0.544 | 0.797 |
| 0.75 | 0.073 | 0.194 | 0.324 | 0.495 | 0.749 |
| 1.35 | 0.086 | 0.204 | 0.343 | 0.494 | 0.719 |
| 2.30 | 0.095 | 0.200 | 0.336 | 0.503 | 0.723 |
| 4.00 | 0.109 | 0.201 | 0.329 | 0.507 | 0.732 |
| 6.00 | 0.103 | 0.193 | 0.347 | 0.481 | 0.686 |
| 8.00 | 0.099 | 0.210 | 0.335 | 0.509 | 0.711 |
| 10.00 | 0.104 | 0.198 | 0.314 | 0.494 | 0.734 |
| 12.00 | 0.100 | 0.190 | 0.359 | 0.468 | 0.727 |
| 14.00 | 0.119 | 0.200 | 0.341 | 0.484 | 0.784 |
| 16.00 | 0.137 | 0.185 | 0.324 | 0.523 | 0.754 |

The mean squared displacement of Mn, in Å²:

| Time (ps) | 300 K | 700 K | 1075 K | 1450 K | 1850 K |
| --- | --- | --- | --- | --- | --- |
| 0.05 | 0.024 | 0.057 | 0.086 | 0.119 | 0.152 |
| 0.10 | 0.040 | 0.102 | 0.162 | 0.240 | 0.318 |
| 0.15 | 0.027 | 0.073 | 0.128 | 0.211 | 0.302 |
| 0.25 | 0.028 | 0.067 | 0.107 | 0.160 | 0.225 |
| 0.45 | 0.027 | 0.067 | 0.108 | 0.159 | 0.225 |
| 0.75 | 0.025 | 0.061 | 0.101 | 0.163 | 0.236 |
| 1.35 | 0.026 | 0.067 | 0.108 | 0.164 | 0.231 |
| 2.30 | 0.027 | 0.068 | 0.104 | 0.164 | 0.233 |
| 4.00 | 0.026 | 0.067 | 0.103 | 0.160 | 0.247 |
| 6.00 | 0.027 | 0.065 | 0.112 | 0.160 | 0.236 |
| 8.00 | 0.027 | 0.070 | 0.108 | 0.161 | 0.241 |
| 10.00 | 0.025 | 0.069 | 0.104 | 0.164 | 0.221 |
| 12.00 | 0.027 | 0.066 | 0.101 | 0.156 | 0.240 |
| 14.00 | 0.024 | 0.063 | 0.104 | 0.155 | 0.219 |
| 16.00 | 0.025 | 0.067 | 0.106 | 0.160 | 0.248 |

The mean squared displacement of Fe, in Å²:

| Time (ps) | 300 K | 700 K | 1075 K | 1450 K | 1850 K |
| --- | --- | --- | --- | --- | --- |
| 0.05 | 0.021 | 0.050 | 0.078 | 0.108 | 0.136 |
| 0.10 | 0.035 | 0.088 | 0.142 | 0.204 | 0.266 |
| 0.15 | 0.033 | 0.086 | 0.145 | 0.216 | 0.291 |
| 0.25 | 0.029 | 0.079 | 0.138 | 0.206 | 0.280 |
| 0.45 | 0.026 | 0.073 | 0.124 | 0.181 | 0.254 |
| 0.75 | 0.026 | 0.073 | 0.128 | 0.191 | 0.268 |
| 1.35 | 0.028 | 0.076 | 0.132 | 0.192 | 0.260 |
| 2.30 | 0.030 | 0.077 | 0.130 | 0.189 | 0.264 |
| 4.00 | 0.032 | 0.079 | 0.128 | 0.188 | 0.269 |
| 6.00 | 0.031 | 0.076 | 0.129 | 0.181 | 0.264 |
| 8.00 | 0.029 | 0.083 | 0.124 | 0.180 | 0.272 |
| 10.00 | 0.030 | 0.079 | 0.138 | 0.177 | 0.260 |
| 12.00 | 0.031 | 0.076 | 0.121 | 0.174 | 0.261 |
| 14.00 | 0.031 | 0.079 | 0.140 | 0.193 | 0.265 |
| 16.00 | 0.035 | 0.080 | 0.131 | 0.191 | 0.263 |

The mean squared displacement of Hg, in Å²:

| Time (ps) | 300 K | 700 K | 1075 K | 1450 K | 1850 K |
| --- | --- | --- | --- | --- | --- |
| 0.05 | 0.009 | 0.021 | 0.032 | 0.045 | 0.061 |
| 0.10 | 0.032 | 0.076 | 0.118 | 0.166 | 0.223 |
| 0.15 | 0.064 | 0.151 | 0.235 | 0.332 | 0.451 |
| 0.25 | 0.124 | 0.298 | 0.468 | 0.669 | 0.942 |
| 0.45 | 0.120 | 0.324 | 0.535 | 0.839 | 1.342 |
| 0.75 | 0.040 | 0.114 | 0.227 | 0.440 | 0.827 |
| 1.35 | 0.081 | 0.223 | 0.359 | 0.553 | 0.913 |
| 2.30 | 0.071 | 0.210 | 0.365 | 0.571 | 0.881 |
| 4.00 | 0.073 | 0.208 | 0.343 | 0.547 | 0.924 |
| 6.00 | 0.092 | 0.224 | 0.339 | 0.548 | 0.892 |
| 8.00 | 0.072 | 0.217 | 0.353 | 0.538 | 0.899 |
| 10.00 | 0.091 | 0.209 | 0.354 | 0.498 | 0.914 |
| 12.00 | 0.085 | 0.221 | 0.356 | 0.528 | 0.898 |
| 14.00 | 0.084 | 0.212 | 0.326 | 0.567 | 1.081 |
| 16.00 | 0.085 | 0.195 | 0.346 | 0.628 | 0.955 |

U is the variance of an atom's position along one direction, for the atoms that kept to one site, with their mean position over each picosecond within 1 Å of it, and B = 8π²U is the thermal factor that diffraction would measure. Their errors are from the scatter among copies of one site, and from how far the run was off its temperature, and are doubled, since the copies don't move independently. The counts and the furthest move compare an atom's mean position in the last picosecond with that in the first, so they leave out vibration and fast turning. D is a sixth of the slope of the mean squared displacement, between a tenth and four tenths of the run. It is resolved if it's over three times its error, from resampling the atoms, and ten atoms went beyond 2 Å, or if it's over twice its error and five went beyond 6 Å. The element then diffuses if two went beyond 6 Å, and otherwise D is an upper limit. Short of that, it changes place if any atom went beyond 2 Å, and strays if over a quarter of its atoms didn't keep to one site. Otherwise it vibrates, off its site if half its atoms ended over 0.5 Å from any.

| T (K) | Element | Atoms | Kept one site | Median from a site (Å) | U (Å²) | B (Å²) | Over 2 Å | Over 6 Å | Furthest (Å) | D (cm²/s) | Verdict |
| --- | --- | --- | --- | --- | --- | --- | --- | --- | --- | --- | --- |
| 300 | O | 180 | 180 | 0.02 | 0.0079 ± 0.0003 | 0.62 ± 0.02 | 0 | 0 | 0.6 | not resolved | vibrates |
| 300 | Al | 54 | 54 | 0.02 | 0.0044 ± 0.0002 | 0.35 ± 0.01 | 0 | 0 | 0.2 | not resolved | vibrates |
| 300 | Ca | 18 | 18 | 0.06 | 0.0177 ± 0.0009 | 1.40 ± 0.07 | 0 | 0 | 0.4 | not resolved | vibrates |
| 300 | Mn | 18 | 18 | 0.01 | 0.0043 ± 0.0001 | 0.34 ± 0.01 | 0 | 0 | 0.0 | not resolved | vibrates |
| 300 | Fe | 45 | 45 | 0.02 | 0.0052 ± 0.0002 | 0.41 ± 0.01 | 0 | 0 | 0.2 | not resolved | vibrates |
| 300 | Hg | 9 | 9 | 0.06 | 0.0144 ± 0.0011 | 1.13 ± 0.08 | 0 | 0 | 0.1 | not resolved | vibrates |
| 700 | O | 180 | 180 | 0.03 | 0.0149 ± 0.0002 | 1.18 ± 0.01 | 0 | 0 | 0.3 | not resolved | vibrates |
| 700 | Al | 54 | 54 | 0.02 | 0.0092 ± 0.0001 | 0.73 ± 0.01 | 0 | 0 | 0.1 | not resolved | vibrates |
| 700 | Ca | 18 | 18 | 0.12 | 0.0341 ± 0.0009 | 2.69 ± 0.07 | 0 | 0 | 0.2 | not resolved | vibrates |
| 700 | Mn | 18 | 18 | 0.02 | 0.0108 ± 0.0002 | 0.85 ± 0.02 | 0 | 0 | 0.0 | not resolved | vibrates |
| 700 | Fe | 45 | 45 | 0.03 | 0.0127 ± 0.0004 | 1.00 ± 0.04 | 0 | 0 | 0.2 | not resolved | vibrates |
| 700 | Hg | 9 | 9 | 0.08 | 0.0353 ± 0.0034 | 2.79 ± 0.27 | 0 | 0 | 0.2 | not resolved | vibrates |
| 1075 | O | 180 | 180 | 0.05 | 0.0230 ± 0.0002 | 1.82 ± 0.02 | 0 | 0 | 0.4 | not resolved | vibrates |
| 1075 | Al | 54 | 54 | 0.03 | 0.0147 ± 0.0002 | 1.16 ± 0.01 | 0 | 0 | 0.1 | not resolved | vibrates |
| 1075 | Ca | 18 | 18 | 0.18 | 0.0555 ± 0.0019 | 4.39 ± 0.15 | 0 | 0 | 0.2 | not resolved | vibrates |
| 1075 | Mn | 18 | 18 | 0.03 | 0.0177 ± 0.0003 | 1.40 ± 0.03 | 0 | 0 | 0.1 | not resolved | vibrates |
| 1075 | Fe | 45 | 45 | 0.04 | 0.0217 ± 0.0007 | 1.71 ± 0.05 | 0 | 0 | 0.2 | not resolved | vibrates |
| 1075 | Hg | 9 | 9 | 0.09 | 0.0590 ± 0.0040 | 4.66 ± 0.32 | 0 | 0 | 0.3 | not resolved | vibrates |
| 1450 | O | 180 | 180 | 0.06 | 0.0338 ± 0.0011 | 2.67 ± 0.09 | 0 | 0 | 0.4 | not resolved | vibrates |
| 1450 | Al | 54 | 54 | 0.04 | 0.0218 ± 0.0007 | 1.72 ± 0.06 | 0 | 0 | 0.3 | not resolved | vibrates |
| 1450 | Ca | 18 | 18 | 0.21 | 0.0824 ± 0.0036 | 6.51 ± 0.29 | 0 | 0 | 0.5 | not resolved | vibrates |
| 1450 | Mn | 18 | 18 | 0.04 | 0.0276 ± 0.0011 | 2.18 ± 0.09 | 0 | 0 | 0.1 | not resolved | vibrates |
| 1450 | Fe | 45 | 45 | 0.05 | 0.0318 ± 0.0012 | 2.51 ± 0.09 | 0 | 0 | 0.5 | not resolved | vibrates |
| 1450 | Hg | 9 | 9 | 0.19 | 0.0933 ± 0.0050 | 7.37 ± 0.40 | 0 | 0 | 0.6 | not resolved | vibrates |
| 1850 | O | 180 | 180 | 0.08 | 0.0470 ± 0.0007 | 3.71 ± 0.05 | 0 | 0 | 0.6 | not resolved | vibrates |
| 1850 | Al | 54 | 54 | 0.06 | 0.0296 ± 0.0004 | 2.34 ± 0.03 | 0 | 0 | 0.2 | not resolved | vibrates |
| 1850 | Ca | 18 | 18 | 0.27 | 0.1218 ± 0.0061 | 9.61 ± 0.48 | 0 | 0 | 0.9 | not resolved | vibrates |
| 1850 | Mn | 18 | 18 | 0.05 | 0.0390 ± 0.0009 | 3.08 ± 0.07 | 0 | 0 | 0.1 | not resolved | vibrates |
| 1850 | Fe | 45 | 45 | 0.06 | 0.0438 ± 0.0006 | 3.45 ± 0.05 | 0 | 0 | 0.5 | not resolved | vibrates |
| 1850 | Hg | 9 | 9 | 0.24 | 0.1537 ± 0.0125 | 12.13 ± 0.99 | 0 | 0 | 0.8 | not resolved | vibrates |

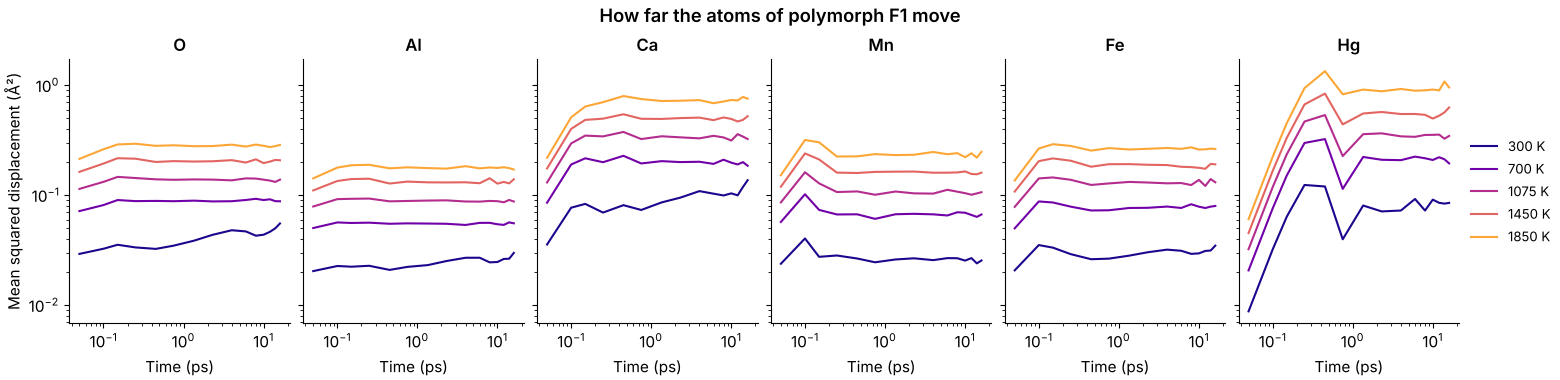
Each element's mean squared displacement against time in polymorph F1, with no defects put in. A level line is bounded motion, such as vibration or a group's turning, and one that keeps rising is hopping, diffusion or the sliding of layers or chains.

### Radial distributions

g(r) is the density of one element's atoms at a distance r from another's, over their mean density. It was gathered in the mean cell in steps of 0.05 Å, and is printed in steps of 0.1 Å from the first that isn't empty.

At 300 K:

| r (Å) | O–O | O–Al | O–Ca | O–Mn | O–Fe | O–Hg | Al–Al | Al–Ca | Al–Mn | Al–Fe | Al–Hg | Ca–Ca | Ca–Mn | Ca–Fe | Ca–Hg | Mn–Mn | Mn–Fe | Mn–Hg | Fe–Fe | Fe–Hg | Hg–Hg |
| --- | --- | --- | --- | --- | --- | --- | --- | --- | --- | --- | --- | --- | --- | --- | --- | --- | --- | --- | --- | --- | --- |
| 1.65 | 0 | 0.82 | 0 | 0 | 0 | 0 | 0 | 0 | 0 | 0 | 0 | 0 | 0 | 0 | 0 | 0 | 0 | 0 | 0 | 0 | 0 |
| 1.75 | 0 | 7.22 | 0 | 0 | 0.03 | 0 | 0 | 0 | 0 | 0 | 0 | 0 | 0 | 0 | 0 | 0 | 0 | 0 | 0 | 0 | 0 |
| 1.85 | 0 | 7.47 | 0 | 0.20 | 1.89 | 0 | 0 | 0 | 0 | 0 | 0 | 0 | 0 | 0 | 0 | 0 | 0 | 0 | 0 | 0 | 0 |
| 1.95 | 0 | 6.83 | 0 | 6.36 | 9.21 | 0 | 0 | 0 | 0 | 0 | 0 | 0 | 0 | 0 | 0 | 0 | 0 | 0 | 0 | 0 | 0 |
| 2.05 | 0 | 1.53 | 0 | 8.70 | 8.79 | 0 | 0 | 0 | 0 | 0 | 0 | 0 | 0 | 0 | 0 | 0 | 0 | 0 | 0 | 0 | 0 |
| 2.15 | 0 | 0.12 | 0.03 | 1.03 | 2.14 | 0 | 0 | 0 | 0 | 0 | 0 | 0 | 0 | 0 | 0 | 0 | 0 | 0 | 0 | 0 | 0 |
| 2.25 | 0 | 0 | 1.02 | 0.01 | 0.18 | 0.04 | 0 | 0 | 0 | 0 | 0 | 0 | 0 | 0 | 0 | 0 | 0 | 0 | 0 | 0 | 0 |
| 2.35 | 0.01 | 0 | 3.36 | 0 | 0.01 | 0.24 | 0 | 0 | 0 | 0 | 0 | 0 | 0 | 0 | 0 | 0 | 0 | 0 | 0 | 0 | 0 |
| 2.45 | 0.50 | 0 | 3.99 | 0 | 0 | 0.80 | 0 | 0 | 0 | 0 | 0 | 0 | 0 | 0 | 0 | 0 | 0 | 0 | 0 | 0 | 0 |
| 2.55 | 1.78 | 0 | 2.94 | 0 | 0.01 | 0.99 | 0 | 0 | 0 | 0 | 0 | 0 | 0 | 0 | 0 | 0 | 0 | 0 | 0 | 0 | 0 |
| 2.65 | 1.63 | 0 | 2.02 | 0 | 0.01 | 0.47 | 0 | 0 | 0 | 0 | 0 | 0 | 0 | 0 | 0 | 0 | 0 | 0 | 0.01 | 0 | 0 |
| 2.75 | 2.37 | 0 | 1.07 | 0 | 0.03 | 0.31 | 0.47 | 0 | 0 | 0.10 | 0 | 0 | 0 | 0 | 0 | 0 | 0 | 0 | 0.62 | 0 | 0 |
| 2.85 | 4.40 | 0 | 0.55 | 0 | 0.07 | 0.67 | 3.94 | 0.09 | 0 | 1.96 | 0 | 0 | 0 | 0 | 0.67 | 0 | 0 | 0 | 6.28 | 0 | 0 |
| 2.95 | 4.22 | 0 | 0.32 | 0.02 | 0.08 | 1.07 | 4.44 | 1.14 | 0 | 5.25 | 0 | 0 | 0 | 0.01 | 4.21 | 0 | 0 | 0 | 9.37 | 0 | 0 |
| 3.05 | 2.12 | 0 | 0.20 | 0.08 | 0.11 | 1.44 | 1.72 | 1.50 | 0 | 2.63 | 0 | 0 | 0 | 0.20 | 7.39 | 0 | 0 | 0 | 2.27 | 0 | 0 |
| 3.15 | 0.88 | 0.07 | 0.11 | 0.43 | 0.14 | 1.42 | 1.15 | 1.37 | 0.10 | 0.84 | 0.02 | 0 | 0 | 1.89 | 7.98 | 0 | 0.01 | 0 | 0.07 | 0 | 0 |
| 3.25 | 0.93 | 0.60 | 0.10 | 1.49 | 0.31 | 1.67 | 3.50 | 2.89 | 1.98 | 3.17 | 0.39 | 0 | 0 | 5.25 | 8.35 | 0.21 | 0.54 | 0 | 0.23 | 0.10 | 0 |
| 3.35 | 0.85 | 1.70 | 0.18 | 4.07 | 1.05 | 1.80 | 3.30 | 3.32 | 10.08 | 4.49 | 1.33 | 0 | 0 | 5.92 | 11.89 | 2.28 | 5.34 | 0 | 0.94 | 0.60 | 0 |
| 3.45 | 0.35 | 1.74 | 0.40 | 5.83 | 1.81 | 1.90 | 0.66 | 2.30 | 14.17 | 1.93 | 2.73 | 0 | 0 | 4.40 | 10.86 | 9.55 | 14.24 | 0 | 1.63 | 1.92 | 0 |
| 3.55 | 0.16 | 1.39 | 0.65 | 3.74 | 2.16 | 1.91 | 0.04 | 1.69 | 5.53 | 0.53 | 3.95 | 0 | 0 | 2.68 | 6.14 | 15.01 | 10.36 | 0 | 1.74 | 3.28 | 0 |
| 3.65 | 0.17 | 1.47 | 0.89 | 1.04 | 2.09 | 1.31 | 0 | 2.24 | 0.87 | 0.45 | 5.09 | 0 | 0 | 1.52 | 2.46 | 9.95 | 2.17 | 0 | 1.27 | 2.56 | 0 |
| 3.75 | 0.47 | 0.97 | 1.09 | 0.11 | 1.31 | 1.14 | 0 | 3.32 | 0.09 | 0.55 | 4.60 | 0 | 0 | 0.74 | 0.68 | 2.00 | 0.17 | 0 | 0.48 | 1.45 | 0 |
| 3.85 | 0.82 | 0.41 | 1.33 | 0 | 0.44 | 1.33 | 0 | 3.57 | 0.01 | 0.37 | 4.34 | 0 | 0 | 0.24 | 0.02 | 0.38 | 0 | 0 | 0.08 | 0.31 | 0 |
| 3.95 | 0.87 | 0.38 | 1.27 | 0 | 0.13 | 1.26 | 0 | 2.49 | 0 | 0.18 | 3.26 | 0.09 | 0 | 0.10 | 0.07 | 0 | 0 | 0 | 0.02 | 0.08 | 0 |
| 4.05 | 0.73 | 0.55 | 0.98 | 0.01 | 0.13 | 1.05 | 0 | 1.33 | 0 | 0.05 | 1.90 | 0.60 | 0 | 0.01 | 0 | 0 | 0 | 0 | 0 | 0.02 | 0 |
| 4.15 | 0.45 | 0.81 | 0.57 | 0.28 | 0.29 | 0.61 | 0 | 0.71 | 0 | 0.02 | 1.03 | 1.30 | 0 | 0 | 0 | 0 | 0 | 0 | 0 | 0 | 0 |
| 4.25 | 0.42 | 0.84 | 0.41 | 1.87 | 0.48 | 0.44 | 0 | 0.42 | 0 | 0.06 | 1.00 | 2.56 | 0 | 0 | 0 | 0 | 0 | 0 | 0 | 0.01 | 0 |
| 4.35 | 0.56 | 1.05 | 0.45 | 3.91 | 0.67 | 0.28 | 0 | 0.41 | 0 | 0.13 | 0.79 | 3.13 | 0 | 0 | 0 | 0 | 0 | 0 | 0 | 0.05 | 0 |
| 4.45 | 0.51 | 1.90 | 0.82 | 2.46 | 1.82 | 0.20 | 0 | 0.35 | 0 | 0.17 | 0.32 | 2.75 | 0 | 0 | 0 | 0 | 0 | 0 | 0 | 0.16 | 0 |
| 4.55 | 0.35 | 2.47 | 1.07 | 1.16 | 3.59 | 0.11 | 0 | 0.24 | 0 | 0.12 | 0.17 | 2.53 | 0 | 0 | 0 | 0 | 0 | 0 | 0 | 0.51 | 0 |
| 4.65 | 0.43 | 2.11 | 1.02 | 0.50 | 3.04 | 0.36 | 0 | 0.09 | 0 | 0.05 | 0.01 | 1.92 | 0 | 0.01 | 0 | 0 | 0 | 0 | 0 | 0.90 | 0 |
| 4.75 | 0.90 | 1.82 | 1.08 | 0.10 | 1.75 | 0.71 | 0 | 0.05 | 0 | 0.09 | 0.03 | 1.14 | 0 | 0.03 | 0 | 0 | 0 | 0 | 0.01 | 1.38 | 0 |
| 4.85 | 1.42 | 1.32 | 1.51 | 0.02 | 1.51 | 0.88 | 0.05 | 0.10 | 0 | 0.38 | 0.21 | 0.56 | 0 | 0.24 | 0 | 0 | 0 | 0 | 0.21 | 1.27 | 0 |
| 4.95 | 2.12 | 0.56 | 1.83 | 0.17 | 0.91 | 0.97 | 0.65 | 0.26 | 0 | 1.23 | 0.67 | 0.17 | 0 | 0.89 | 0 | 0 | 0 | 0 | 1.32 | 0.87 | 0 |
| 5.05 | 2.82 | 0.55 | 1.61 | 0.80 | 0.46 | 1.04 | 2.21 | 0.41 | 0.02 | 2.86 | 1.46 | 0.04 | 0 | 1.83 | 0 | 0 | 0.01 | 0 | 2.99 | 0.42 | 0 |
| 5.15 | 2.34 | 0.73 | 1.33 | 1.70 | 0.49 | 1.15 | 2.82 | 0.55 | 0.48 | 2.68 | 1.75 | 0.10 | 0 | 1.92 | 0 | 0 | 0.21 | 0 | 2.68 | 0.16 | 0 |
| 5.25 | 1.51 | 0.45 | 1.02 | 1.92 | 0.52 | 1.40 | 2.95 | 0.63 | 2.02 | 1.90 | 1.87 | 0.48 | 0 | 1.32 | 0 | 0 | 1.98 | 0 | 1.89 | 0.02 | 0.11 |
| 5.35 | 0.87 | 0.25 | 0.78 | 1.84 | 0.46 | 1.41 | 2.18 | 0.59 | 3.24 | 1.72 | 1.28 | 1.21 | 0.03 | 0.89 | 0.03 | 0 | 6.70 | 0 | 1.52 | 0 | 0.36 |
| 5.45 | 0.47 | 0.28 | 0.65 | 1.40 | 0.38 | 1.23 | 0.90 | 0.55 | 1.96 | 1.14 | 0.88 | 2.30 | 0.28 | 0.83 | 0.23 | 0.01 | 6.71 | 0 | 1.08 | 0.01 | 0.94 |
| 5.55 | 0.41 | 0.38 | 0.43 | 0.90 | 0.34 | 1.00 | 0.62 | 0.66 | 1.24 | 0.84 | 0.73 | 3.25 | 0.94 | 0.87 | 0.97 | 0.13 | 2.32 | 0 | 0.95 | 0.07 | 3.48 |
| 5.65 | 0.57 | 0.48 | 0.33 | 0.51 | 0.27 | 1.01 | 1.19 | 0.70 | 1.59 | 0.46 | 1.09 | 4.34 | 1.93 | 0.70 | 1.58 | 1.63 | 0.22 | 0 | 1.27 | 0.49 | 7.04 |
| 5.75 | 1.20 | 0.51 | 0.31 | 0.24 | 0.19 | 1.00 | 3.35 | 0.64 | 1.52 | 0.35 | 1.44 | 5.82 | 2.11 | 0.59 | 2.26 | 7.49 | 0.10 | 0.01 | 3.32 | 1.17 | 12.23 |
| 5.85 | 1.72 | 0.72 | 0.33 | 0.33 | 0.29 | 1.09 | 4.73 | 0.65 | 0.66 | 0.91 | 1.18 | 6.75 | 2.85 | 0.49 | 2.18 | 12.05 | 0.33 | 0.23 | 5.66 | 1.73 | 13.15 |
| 5.95 | 1.05 | 1.20 | 0.40 | 0.76 | 0.75 | 0.99 | 2.12 | 0.69 | 0.11 | 1.16 | 0.49 | 4.98 | 4.11 | 0.49 | 1.65 | 6.49 | 0.56 | 1.41 | 3.32 | 1.50 | 10.64 |

At 700 K:

| r (Å) | O–O | O–Al | O–Ca | O–Mn | O–Fe | O–Hg | Al–Al | Al–Ca | Al–Mn | Al–Fe | Al–Hg | Ca–Ca | Ca–Mn | Ca–Fe | Ca–Hg | Mn–Mn | Mn–Fe | Mn–Hg | Fe–Fe | Fe–Hg | Hg–Hg |
| --- | --- | --- | --- | --- | --- | --- | --- | --- | --- | --- | --- | --- | --- | --- | --- | --- | --- | --- | --- | --- | --- |
| 1.55 | 0 | 0.01 | 0 | 0 | 0 | 0 | 0 | 0 | 0 | 0 | 0 | 0 | 0 | 0 | 0 | 0 | 0 | 0 | 0 | 0 | 0 |
| 1.65 | 0 | 1.39 | 0 | 0 | 0.01 | 0 | 0 | 0 | 0 | 0 | 0 | 0 | 0 | 0 | 0 | 0 | 0 | 0 | 0 | 0 | 0 |
| 1.75 | 0 | 6.83 | 0 | 0.02 | 0.21 | 0 | 0 | 0 | 0 | 0 | 0 | 0 | 0 | 0 | 0 | 0 | 0 | 0 | 0 | 0 | 0 |
| 1.85 | 0 | 7.41 | 0 | 0.83 | 3.06 | 0 | 0 | 0 | 0 | 0 | 0 | 0 | 0 | 0 | 0 | 0 | 0 | 0 | 0 | 0 | 0 |
| 1.95 | 0 | 5.43 | 0 | 5.94 | 7.98 | 0 | 0 | 0 | 0 | 0 | 0 | 0 | 0 | 0 | 0 | 0 | 0 | 0 | 0 | 0 | 0 |
| 2.05 | 0 | 2.24 | 0.02 | 6.69 | 6.96 | 0 | 0 | 0 | 0 | 0 | 0 | 0 | 0 | 0 | 0 | 0 | 0 | 0 | 0 | 0 | 0 |
| 2.15 | 0 | 0.60 | 0.41 | 2.46 | 3.12 | 0.01 | 0 | 0 | 0 | 0 | 0 | 0 | 0 | 0 | 0 | 0 | 0 | 0 | 0 | 0 | 0 |
| 2.25 | 0 | 0.14 | 1.62 | 0.36 | 0.84 | 0.10 | 0 | 0 | 0 | 0 | 0 | 0 | 0 | 0 | 0 | 0 | 0 | 0 | 0 | 0 | 0 |
| 2.35 | 0.08 | 0.02 | 3.10 | 0.05 | 0.18 | 0.41 | 0 | 0 | 0 | 0 | 0 | 0 | 0 | 0 | 0 | 0 | 0 | 0 | 0 | 0 | 0 |
| 2.45 | 0.59 | 0 | 2.98 | 0 | 0.05 | 0.59 | 0 | 0 | 0 | 0 | 0 | 0 | 0 | 0 | 0 | 0 | 0 | 0 | 0.01 | 0 | 0 |
| 2.55 | 1.46 | 0 | 2.59 | 0 | 0.03 | 0.65 | 0 | 0 | 0 | 0 | 0 | 0 | 0 | 0 | 0 | 0 | 0 | 0 | 0.02 | 0 | 0 |
| 2.65 | 1.91 | 0 | 1.71 | 0 | 0.02 | 0.59 | 0.09 | 0 | 0 | 0.02 | 0 | 0 | 0 | 0 | 0 | 0 | 0 | 0 | 0.08 | 0 | 0 |
| 2.75 | 2.68 | 0 | 1.22 | 0 | 0.05 | 0.73 | 0.99 | 0.06 | 0 | 0.35 | 0 | 0 | 0 | 0 | 0.29 | 0 | 0 | 0 | 1.64 | 0 | 0 |
| 2.85 | 3.69 | 0 | 0.78 | 0.03 | 0.05 | 0.75 | 3.15 | 0.27 | 0 | 2.21 | 0 | 0 | 0 | 0.06 | 1.77 | 0 | 0 | 0 | 5.20 | 0.02 | 0 |
| 2.95 | 3.78 | 0.01 | 0.49 | 0.07 | 0.09 | 1.03 | 3.82 | 0.90 | 0 | 4.02 | 0 | 0 | 0 | 0.25 | 4.19 | 0 | 0 | 0 | 7.12 | 0.02 | 0 |
| 3.05 | 2.38 | 0.04 | 0.32 | 0.26 | 0.11 | 1.11 | 2.20 | 1.31 | 0.11 | 2.93 | 0.19 | 0 | 0 | 0.86 | 7.57 | 0.04 | 0.03 | 0 | 3.65 | 0.06 | 0 |
| 3.15 | 1.32 | 0.21 | 0.28 | 0.84 | 0.18 | 1.40 | 1.70 | 1.71 | 0.76 | 1.87 | 0.47 | 0 | 0 | 2.38 | 8.22 | 0.34 | 0.39 | 0 | 1.06 | 0.15 | 0 |
| 3.25 | 0.96 | 0.70 | 0.29 | 1.97 | 0.45 | 1.71 | 2.80 | 2.48 | 3.52 | 2.82 | 0.75 | 0 | 0 | 4.19 | 8.64 | 1.19 | 2.07 | 0 | 0.59 | 0.46 | 0 |
| 3.35 | 0.76 | 1.34 | 0.34 | 3.37 | 0.99 | 1.58 | 2.78 | 2.94 | 8.17 | 3.32 | 1.59 | 0 | 0 | 4.84 | 9.00 | 4.00 | 5.69 | 0 | 0.87 | 0.90 | 0 |
| 3.45 | 0.47 | 1.57 | 0.46 | 4.11 | 1.58 | 1.61 | 1.34 | 2.45 | 10.13 | 2.30 | 2.55 | 0 | 0 | 4.31 | 7.39 | 7.40 | 9.75 | 0 | 1.40 | 1.30 | 0 |
| 3.55 | 0.25 | 1.51 | 0.63 | 3.57 | 2.00 | 1.72 | 0.35 | 2.30 | 6.89 | 1.04 | 3.83 | 0.03 | 0 | 2.89 | 5.36 | 11.40 | 8.71 | 0 | 1.39 | 1.98 | 0 |
| 3.65 | 0.24 | 1.33 | 0.84 | 1.87 | 1.79 | 1.59 | 0.06 | 2.63 | 2.60 | 0.57 | 3.66 | 0 | 0 | 1.63 | 4.01 | 8.53 | 4.70 | 0 | 0.96 | 2.08 | 0 |
| 3.75 | 0.43 | 1.00 | 1.02 | 0.68 | 1.32 | 1.40 | 0.01 | 2.84 | 0.67 | 0.40 | 4.16 | 0 | 0 | 0.87 | 2.07 | 4.83 | 1.34 | 0 | 0.63 | 1.60 | 0 |
| 3.85 | 0.69 | 0.60 | 1.17 | 0.14 | 0.72 | 1.32 | 0 | 2.83 | 0.11 | 0.35 | 3.80 | 0.23 | 0 | 0.42 | 1.39 | 1.46 | 0.29 | 0 | 0.32 | 0.79 | 0 |
| 3.95 | 0.78 | 0.44 | 1.09 | 0.03 | 0.33 | 1.13 | 0 | 2.04 | 0.03 | 0.26 | 3.23 | 0.43 | 0 | 0.19 | 0.57 | 0.36 | 0.04 | 0 | 0.12 | 0.47 | 0 |
| 4.05 | 0.71 | 0.54 | 0.89 | 0.14 | 0.23 | 0.98 | 0 | 1.57 | 0 | 0.16 | 2.55 | 0.86 | 0 | 0.11 | 0.23 | 0.05 | 0 | 0 | 0.05 | 0.20 | 0 |
| 4.15 | 0.56 | 0.73 | 0.67 | 0.60 | 0.30 | 0.74 | 0 | 1.06 | 0 | 0.08 | 1.53 | 1.12 | 0 | 0.07 | 0.11 | 0 | 0 | 0 | 0.01 | 0.15 | 0 |
| 4.25 | 0.50 | 0.90 | 0.54 | 1.73 | 0.48 | 0.50 | 0 | 0.85 | 0 | 0.07 | 1.05 | 2.25 | 0 | 0.04 | 0.02 | 0 | 0 | 0 | 0.01 | 0.20 | 0 |
| 4.35 | 0.48 | 1.19 | 0.59 | 2.74 | 0.90 | 0.35 | 0 | 0.56 | 0 | 0.10 | 0.74 | 2.23 | 0 | 0.01 | 0 | 0 | 0 | 0 | 0 | 0.24 | 0 |
| 4.45 | 0.46 | 1.75 | 0.72 | 2.50 | 1.84 | 0.24 | 0 | 0.42 | 0 | 0.10 | 0.40 | 2.56 | 0 | 0.02 | 0 | 0 | 0 | 0 | 0 | 0.32 | 0 |
| 4.55 | 0.42 | 2.19 | 1.00 | 1.53 | 2.79 | 0.25 | 0 | 0.20 | 0 | 0.10 | 0.37 | 2.29 | 0 | 0.02 | 0 | 0 | 0 | 0 | 0.01 | 0.58 | 0 |
| 4.65 | 0.53 | 2.10 | 1.10 | 0.69 | 2.79 | 0.44 | 0 | 0.16 | 0 | 0.12 | 0.22 | 1.59 | 0 | 0.04 | 0 | 0 | 0 | 0 | 0.02 | 0.72 | 0 |
| 4.75 | 0.92 | 1.78 | 1.32 | 0.31 | 2.16 | 0.61 | 0.02 | 0.09 | 0 | 0.22 | 0.22 | 1.29 | 0 | 0.16 | 0 | 0 | 0 | 0 | 0.09 | 1.01 | 0 |
| 4.85 | 1.40 | 1.32 | 1.39 | 0.15 | 1.51 | 0.81 | 0.21 | 0.15 | 0 | 0.53 | 0.44 | 1.14 | 0 | 0.39 | 0 | 0 | 0 | 0 | 0.49 | 0.89 | 0 |
| 4.95 | 2.01 | 0.86 | 1.57 | 0.33 | 1.06 | 0.94 | 0.80 | 0.23 | 0.02 | 1.33 | 0.66 | 0.57 | 0 | 0.80 | 0 | 0 | 0.02 | 0 | 1.34 | 0.80 | 0.06 |
| 5.05 | 2.37 | 0.64 | 1.50 | 0.80 | 0.70 | 1.05 | 1.68 | 0.37 | 0.22 | 2.17 | 1.15 | 0.38 | 0 | 1.30 | 0 | 0 | 0.15 | 0 | 2.28 | 0.57 | 0.12 |
| 5.15 | 2.22 | 0.61 | 1.33 | 1.35 | 0.51 | 1.17 | 2.55 | 0.43 | 0.68 | 2.30 | 1.30 | 0.44 | 0.01 | 1.57 | 0.03 | 0 | 0.81 | 0 | 2.56 | 0.33 | 0.39 |
| 5.25 | 1.70 | 0.48 | 1.03 | 1.72 | 0.47 | 1.30 | 2.75 | 0.52 | 1.67 | 2.12 | 1.43 | 0.82 | 0.03 | 1.50 | 0.15 | 0 | 2.47 | 0 | 2.07 | 0.12 | 1.19 |
| 5.35 | 1.07 | 0.35 | 0.84 | 1.66 | 0.43 | 1.22 | 2.11 | 0.54 | 2.40 | 1.75 | 1.32 | 1.53 | 0.13 | 1.14 | 0.17 | 0.01 | 4.55 | 0 | 1.58 | 0.16 | 1.51 |
| 5.45 | 0.68 | 0.32 | 0.60 | 1.45 | 0.39 | 1.26 | 1.33 | 0.62 | 2.16 | 1.27 | 1.21 | 2.31 | 0.43 | 1.08 | 0.62 | 0.14 | 5.22 | 0 | 1.30 | 0.14 | 3.60 |
| 5.55 | 0.53 | 0.35 | 0.49 | 1.07 | 0.32 | 1.13 | 0.96 | 0.71 | 1.64 | 0.88 | 1.00 | 3.19 | 0.89 | 0.78 | 0.87 | 0.74 | 3.35 | 0.01 | 1.09 | 0.38 | 4.79 |
| 5.65 | 0.67 | 0.42 | 0.45 | 0.67 | 0.28 | 1.03 | 1.54 | 0.68 | 1.51 | 0.64 | 1.16 | 3.96 | 1.75 | 0.70 | 1.25 | 2.87 | 1.38 | 0.09 | 1.51 | 0.53 | 5.64 |
| 5.75 | 1.04 | 0.57 | 0.41 | 0.44 | 0.28 | 1.06 | 2.72 | 0.63 | 1.34 | 0.60 | 1.07 | 5.02 | 2.43 | 0.53 | 1.63 | 5.79 | 0.54 | 0.22 | 3.01 | 0.87 | 8.24 |
| 5.85 | 1.32 | 0.78 | 0.44 | 0.48 | 0.40 | 0.98 | 3.54 | 0.64 | 0.82 | 0.80 | 0.99 | 4.60 | 3.07 | 0.43 | 1.61 | 8.02 | 0.31 | 0.50 | 3.97 | 1.01 | 7.66 |
| 5.95 | 1.12 | 1.18 | 0.50 | 0.88 | 0.78 | 0.94 | 2.61 | 0.74 | 0.36 | 0.88 | 0.76 | 4.62 | 3.26 | 0.41 | 1.47 | 6.81 | 0.48 | 1.06 | 3.59 | 1.24 | 7.74 |

At 1075 K:

| r (Å) | O–O | O–Al | O–Ca | O–Mn | O–Fe | O–Hg | Al–Al | Al–Ca | Al–Mn | Al–Fe | Al–Hg | Ca–Ca | Ca–Mn | Ca–Fe | Ca–Hg | Mn–Mn | Mn–Fe | Mn–Hg | Fe–Fe | Fe–Hg | Hg–Hg |
| --- | --- | --- | --- | --- | --- | --- | --- | --- | --- | --- | --- | --- | --- | --- | --- | --- | --- | --- | --- | --- | --- |
| 1.55 | 0 | 0.07 | 0 | 0 | 0 | 0 | 0 | 0 | 0 | 0 | 0 | 0 | 0 | 0 | 0 | 0 | 0 | 0 | 0 | 0 | 0 |
| 1.65 | 0 | 1.82 | 0 | 0 | 0.01 | 0 | 0 | 0 | 0 | 0 | 0 | 0 | 0 | 0 | 0 | 0 | 0 | 0 | 0 | 0 | 0 |
| 1.75 | 0 | 6.43 | 0 | 0.04 | 0.60 | 0 | 0 | 0 | 0 | 0 | 0 | 0 | 0 | 0 | 0 | 0 | 0 | 0 | 0 | 0 | 0 |
| 1.85 | 0 | 7.31 | 0 | 1.35 | 3.61 | 0 | 0 | 0 | 0 | 0 | 0 | 0 | 0 | 0 | 0 | 0 | 0 | 0 | 0 | 0 | 0 |
| 1.95 | 0 | 4.81 | 0.01 | 5.20 | 6.91 | 0 | 0 | 0 | 0 | 0 | 0 | 0 | 0 | 0 | 0 | 0 | 0 | 0 | 0 | 0 | 0 |
| 2.05 | 0 | 2.34 | 0.12 | 5.73 | 6.20 | 0 | 0 | 0 | 0 | 0 | 0 | 0 | 0 | 0 | 0 | 0 | 0 | 0 | 0 | 0 | 0 |
| 2.15 | 0 | 0.93 | 0.77 | 2.97 | 3.16 | 0.03 | 0 | 0 | 0 | 0 | 0 | 0 | 0 | 0 | 0 | 0 | 0 | 0 | 0 | 0 | 0 |
| 2.25 | 0.02 | 0.31 | 1.91 | 0.82 | 1.35 | 0.19 | 0 | 0 | 0 | 0 | 0 | 0 | 0 | 0 | 0 | 0 | 0 | 0 | 0 | 0 | 0 |
| 2.35 | 0.14 | 0.12 | 2.67 | 0.19 | 0.48 | 0.38 | 0 | 0 | 0 | 0 | 0 | 0 | 0 | 0 | 0 | 0 | 0 | 0 | 0 | 0 | 0 |
| 2.45 | 0.60 | 0.04 | 2.69 | 0.03 | 0.15 | 0.60 | 0 | 0 | 0 | 0 | 0 | 0 | 0 | 0 | 0 | 0 | 0 | 0 | 0.01 | 0 | 0 |
| 2.55 | 1.37 | 0.01 | 2.17 | 0.02 | 0.07 | 0.63 | 0.01 | 0 | 0 | 0 | 0 | 0 | 0 | 0 | 0 | 0 | 0 | 0 | 0.04 | 0 | 0 |
| 2.65 | 2.04 | 0 | 1.56 | 0.01 | 0.05 | 0.57 | 0.25 | 0.01 | 0 | 0.09 | 0 | 0 | 0 | 0.01 | 0.11 | 0 | 0 | 0 | 0.43 | 0 | 0 |
| 2.75 | 2.70 | 0 | 1.25 | 0.03 | 0.05 | 0.78 | 1.05 | 0.03 | 0 | 0.63 | 0 | 0 | 0 | 0.02 | 0.69 | 0.05 | 0 | 0 | 1.97 | 0 | 0 |
| 2.85 | 3.32 | 0.01 | 0.72 | 0.06 | 0.07 | 0.84 | 2.85 | 0.41 | 0.01 | 1.99 | 0.02 | 0 | 0 | 0.16 | 2.17 | 0 | 0 | 0 | 4.58 | 0.02 | 0 |
| 2.95 | 3.32 | 0.03 | 0.63 | 0.21 | 0.09 | 0.95 | 3.11 | 0.79 | 0.06 | 3.47 | 0.07 | 0 | 0 | 0.48 | 4.64 | 0 | 0.05 | 0 | 5.62 | 0.02 | 0 |
| 3.05 | 2.57 | 0.09 | 0.55 | 0.52 | 0.16 | 1.14 | 2.52 | 1.32 | 0.28 | 3.01 | 0.26 | 0 | 0 | 1.27 | 6.20 | 0.20 | 0.21 | 0 | 4.16 | 0.10 | 0 |
| 3.15 | 1.61 | 0.30 | 0.40 | 1.06 | 0.23 | 1.33 | 2.34 | 1.85 | 1.33 | 2.36 | 0.62 | 0 | 0 | 2.51 | 8.96 | 1.02 | 0.78 | 0 | 1.70 | 0.24 | 0 |
| 3.25 | 1.04 | 0.68 | 0.43 | 1.88 | 0.51 | 1.45 | 2.51 | 2.31 | 3.95 | 2.69 | 0.87 | 0 | 0 | 3.78 | 8.60 | 1.57 | 2.58 | 0 | 0.77 | 0.37 | 0 |
| 3.35 | 0.78 | 1.14 | 0.39 | 2.82 | 0.96 | 1.54 | 2.45 | 2.50 | 7.09 | 2.77 | 1.63 | 0 | 0 | 4.10 | 7.94 | 4.16 | 5.35 | 0 | 1.14 | 0.91 | 0 |
| 3.45 | 0.54 | 1.45 | 0.49 | 3.36 | 1.43 | 1.77 | 1.35 | 2.57 | 8.41 | 2.30 | 2.39 | 0 | 0 | 3.70 | 6.91 | 6.14 | 7.99 | 0 | 1.24 | 1.15 | 0 |
| 3.55 | 0.34 | 1.47 | 0.66 | 3.16 | 1.70 | 1.55 | 0.64 | 2.68 | 6.48 | 1.32 | 3.13 | 0 | 0 | 2.73 | 5.00 | 9.11 | 7.40 | 0 | 1.12 | 1.47 | 0 |
| 3.65 | 0.33 | 1.30 | 0.79 | 2.19 | 1.69 | 1.51 | 0.21 | 2.78 | 3.40 | 0.71 | 3.76 | 0.03 | 0 | 1.87 | 3.60 | 7.85 | 5.02 | 0 | 1.08 | 1.79 | 0 |
| 3.75 | 0.44 | 0.99 | 0.90 | 1.11 | 1.33 | 1.59 | 0.06 | 2.69 | 1.50 | 0.54 | 4.17 | 0.11 | 0 | 1.14 | 2.33 | 5.61 | 2.54 | 0 | 0.58 | 1.38 | 0 |
| 3.85 | 0.62 | 0.71 | 1.08 | 0.47 | 0.87 | 1.28 | 0.02 | 2.45 | 0.50 | 0.36 | 3.67 | 0.38 | 0 | 0.65 | 1.71 | 2.42 | 0.91 | 0 | 0.33 | 1.05 | 0 |
| 3.95 | 0.67 | 0.53 | 1.04 | 0.18 | 0.49 | 1.10 | 0 | 1.92 | 0.14 | 0.26 | 3.26 | 0.70 | 0 | 0.44 | 1.19 | 1.29 | 0.23 | 0 | 0.21 | 0.68 | 0 |
| 4.05 | 0.69 | 0.57 | 0.93 | 0.29 | 0.33 | 0.95 | 0 | 1.61 | 0.03 | 0.19 | 2.22 | 0.74 | 0 | 0.14 | 0.60 | 0.30 | 0.07 | 0 | 0.10 | 0.51 | 0 |
| 4.15 | 0.59 | 0.69 | 0.71 | 0.74 | 0.35 | 0.77 | 0 | 1.21 | 0 | 0.13 | 1.72 | 1.16 | 0 | 0.16 | 0.20 | 0.09 | 0.01 | 0 | 0.06 | 0.32 | 0 |
| 4.25 | 0.52 | 0.91 | 0.65 | 1.53 | 0.56 | 0.60 | 0 | 0.84 | 0 | 0.10 | 1.25 | 1.83 | 0 | 0.05 | 0.15 | 0 | 0.01 | 0 | 0.04 | 0.33 | 0.08 |
| 4.35 | 0.49 | 1.24 | 0.66 | 2.35 | 0.99 | 0.42 | 0 | 0.66 | 0 | 0.11 | 0.87 | 1.69 | 0 | 0.05 | 0.12 | 0 | 0 | 0 | 0.01 | 0.38 | 0 |
| 4.45 | 0.49 | 1.71 | 0.78 | 2.12 | 1.73 | 0.31 | 0 | 0.50 | 0 | 0.09 | 0.67 | 2.10 | 0 | 0.06 | 0.02 | 0 | 0 | 0 | 0.01 | 0.46 | 0 |
| 4.55 | 0.46 | 1.97 | 0.94 | 1.60 | 2.40 | 0.32 | 0 | 0.30 | 0 | 0.10 | 0.41 | 2.13 | 0 | 0.05 | 0 | 0 | 0 | 0 | 0.01 | 0.57 | 0 |
| 4.65 | 0.61 | 1.99 | 1.10 | 0.96 | 2.51 | 0.46 | 0.01 | 0.23 | 0 | 0.13 | 0.32 | 1.69 | 0 | 0.11 | 0 | 0 | 0 | 0 | 0.06 | 0.82 | 0 |
| 4.75 | 0.92 | 1.74 | 1.21 | 0.50 | 2.19 | 0.63 | 0.07 | 0.19 | 0 | 0.29 | 0.26 | 1.77 | 0 | 0.21 | 0 | 0 | 0 | 0 | 0.21 | 0.74 | 0.13 |
| 4.85 | 1.35 | 1.37 | 1.37 | 0.31 | 1.63 | 0.78 | 0.33 | 0.22 | 0.01 | 0.66 | 0.41 | 1.20 | 0 | 0.43 | 0 | 0 | 0.03 | 0 | 0.65 | 0.90 | 0.06 |
| 4.95 | 1.84 | 0.99 | 1.50 | 0.46 | 1.19 | 0.93 | 0.79 | 0.22 | 0.07 | 1.19 | 0.60 | 0.85 | 0.02 | 0.73 | 0.02 | 0.02 | 0.09 | 0 | 1.33 | 0.62 | 0.06 |
| 5.05 | 2.13 | 0.77 | 1.43 | 0.76 | 0.85 | 1.02 | 1.41 | 0.26 | 0.32 | 1.73 | 0.91 | 0.95 | 0.01 | 1.13 | 0.06 | 0 | 0.31 | 0 | 1.82 | 0.55 | 0.77 |
| 5.15 | 2.08 | 0.64 | 1.26 | 1.18 | 0.61 | 1.05 | 2.11 | 0.40 | 0.74 | 2.16 | 1.20 | 0.95 | 0.02 | 1.27 | 0.04 | 0.01 | 1.06 | 0 | 2.32 | 0.33 | 0.51 |
| 5.25 | 1.72 | 0.50 | 1.02 | 1.52 | 0.50 | 1.19 | 2.53 | 0.45 | 1.38 | 2.10 | 1.38 | 1.38 | 0.07 | 1.35 | 0.10 | 0.01 | 2.36 | 0 | 2.05 | 0.22 | 1.31 |
| 5.35 | 1.25 | 0.40 | 0.84 | 1.54 | 0.41 | 1.32 | 2.23 | 0.52 | 2.05 | 1.80 | 1.38 | 1.80 | 0.22 | 1.24 | 0.26 | 0.13 | 3.57 | 0 | 1.67 | 0.17 | 1.84 |
| 5.45 | 0.87 | 0.34 | 0.68 | 1.42 | 0.38 | 1.20 | 1.66 | 0.64 | 1.97 | 1.37 | 1.25 | 2.47 | 0.43 | 1.06 | 0.46 | 0.38 | 4.32 | 0.03 | 1.40 | 0.34 | 3.10 |
| 5.55 | 0.70 | 0.37 | 0.56 | 1.11 | 0.35 | 1.17 | 1.33 | 0.67 | 1.86 | 0.99 | 1.19 | 2.96 | 0.84 | 0.92 | 0.73 | 1.15 | 3.40 | 0.10 | 1.32 | 0.32 | 5.23 |
| 5.65 | 0.75 | 0.43 | 0.51 | 0.84 | 0.31 | 1.04 | 1.51 | 0.68 | 1.53 | 0.79 | 1.02 | 3.60 | 1.61 | 0.70 | 1.12 | 2.84 | 2.16 | 0.14 | 1.65 | 0.57 | 5.76 |
| 5.75 | 0.94 | 0.57 | 0.48 | 0.62 | 0.32 | 0.99 | 2.32 | 0.66 | 1.22 | 0.68 | 1.09 | 3.59 | 2.24 | 0.57 | 1.32 | 4.96 | 1.03 | 0.23 | 2.57 | 0.72 | 6.43 |
| 5.85 | 1.11 | 0.79 | 0.53 | 0.66 | 0.49 | 0.94 | 2.93 | 0.71 | 0.94 | 0.75 | 0.96 | 3.99 | 2.85 | 0.49 | 1.43 | 6.49 | 0.46 | 0.63 | 3.38 | 0.93 | 6.65 |
| 5.95 | 1.07 | 1.13 | 0.60 | 0.85 | 0.77 | 0.96 | 2.62 | 0.86 | 0.50 | 0.80 | 0.81 | 3.63 | 2.84 | 0.41 | 1.45 | 5.95 | 0.41 | 1.01 | 3.24 | 0.95 | 6.31 |

At 1450 K:

| r (Å) | O–O | O–Al | O–Ca | O–Mn | O–Fe | O–Hg | Al–Al | Al–Ca | Al–Mn | Al–Fe | Al–Hg | Ca–Ca | Ca–Mn | Ca–Fe | Ca–Hg | Mn–Mn | Mn–Fe | Mn–Hg | Fe–Fe | Fe–Hg | Hg–Hg |
| --- | --- | --- | --- | --- | --- | --- | --- | --- | --- | --- | --- | --- | --- | --- | --- | --- | --- | --- | --- | --- | --- |
| 1.55 | 0 | 0.10 | 0 | 0 | 0 | 0 | 0 | 0 | 0 | 0 | 0 | 0 | 0 | 0 | 0 | 0 | 0 | 0 | 0 | 0 | 0 |
| 1.65 | 0 | 2.07 | 0 | 0.01 | 0.03 | 0 | 0 | 0 | 0 | 0 | 0 | 0 | 0 | 0 | 0 | 0 | 0 | 0 | 0 | 0 | 0 |
| 1.75 | 0 | 6.24 | 0 | 0.10 | 0.95 | 0 | 0 | 0 | 0 | 0 | 0 | 0 | 0 | 0 | 0 | 0 | 0 | 0 | 0 | 0 | 0 |
| 1.85 | 0 | 7.00 | 0.01 | 1.82 | 3.78 | 0 | 0 | 0 | 0 | 0 | 0 | 0 | 0 | 0 | 0 | 0 | 0 | 0 | 0 | 0 | 0 |
| 1.95 | 0 | 4.59 | 0.03 | 4.59 | 6.22 | 0 | 0 | 0 | 0 | 0 | 0 | 0 | 0 | 0 | 0 | 0 | 0 | 0 | 0 | 0 | 0 |
| 2.05 | 0 | 2.42 | 0.29 | 5.06 | 5.49 | 0 | 0 | 0 | 0 | 0 | 0 | 0 | 0 | 0 | 0 | 0 | 0 | 0 | 0 | 0 | 0 |
| 2.15 | 0 | 1.12 | 1.04 | 3.08 | 3.28 | 0.07 | 0 | 0 | 0 | 0 | 0 | 0 | 0 | 0 | 0 | 0 | 0 | 0 | 0 | 0 | 0 |
| 2.25 | 0.03 | 0.46 | 1.83 | 1.17 | 1.65 | 0.15 | 0 | 0 | 0 | 0 | 0 | 0 | 0 | 0 | 0 | 0 | 0 | 0 | 0 | 0 | 0 |
| 2.35 | 0.19 | 0.18 | 2.38 | 0.33 | 0.73 | 0.38 | 0 | 0 | 0 | 0 | 0 | 0 | 0 | 0 | 0 | 0 | 0 | 0 | 0 | 0 | 0 |
| 2.45 | 0.71 | 0.09 | 2.40 | 0.19 | 0.35 | 0.54 | 0 | 0 | 0 | 0 | 0 | 0 | 0 | 0 | 0 | 0 | 0 | 0 | 0 | 0 | 0 |
| 2.55 | 1.37 | 0.04 | 2.01 | 0.08 | 0.18 | 0.67 | 0.02 | 0 | 0 | 0.03 | 0 | 0 | 0 | 0 | 0.06 | 0 | 0 | 0 | 0.16 | 0 | 0 |
| 2.65 | 2.01 | 0.02 | 1.63 | 0.05 | 0.07 | 0.62 | 0.31 | 0.02 | 0 | 0.18 | 0.04 | 0 | 0 | 0.02 | 0.32 | 0.05 | 0 | 0 | 0.62 | 0.02 | 0 |
| 2.75 | 2.63 | 0.01 | 1.14 | 0.07 | 0.07 | 0.77 | 1.19 | 0.11 | 0.01 | 0.88 | 0.09 | 0 | 0 | 0.13 | 1.06 | 0 | 0.02 | 0 | 1.93 | 0 | 0 |
| 2.85 | 3.04 | 0.02 | 0.85 | 0.19 | 0.08 | 0.88 | 2.44 | 0.41 | 0.03 | 1.96 | 0.06 | 0 | 0 | 0.19 | 2.66 | 0.09 | 0.03 | 0 | 4.05 | 0.07 | 0 |
| 2.95 | 3.11 | 0.05 | 0.72 | 0.37 | 0.11 | 0.81 | 3.02 | 0.77 | 0.16 | 2.98 | 0.18 | 0 | 0 | 0.66 | 5.32 | 0.22 | 0.14 | 0 | 4.95 | 0.07 | 0 |
| 3.05 | 2.49 | 0.15 | 0.61 | 0.60 | 0.15 | 1.17 | 2.46 | 1.32 | 0.54 | 2.82 | 0.31 | 0 | 0 | 1.44 | 7.30 | 0.45 | 0.37 | 0 | 4.22 | 0.26 | 0 |
| 3.15 | 1.78 | 0.34 | 0.52 | 1.17 | 0.30 | 1.28 | 2.32 | 1.95 | 1.97 | 2.56 | 0.66 | 0 | 0 | 2.56 | 7.25 | 1.53 | 1.17 | 0 | 2.49 | 0.32 | 0 |
| 3.25 | 1.23 | 0.65 | 0.56 | 1.81 | 0.57 | 1.33 | 2.47 | 2.30 | 3.63 | 2.58 | 1.30 | 0 | 0 | 3.41 | 6.84 | 2.27 | 2.83 | 0 | 1.28 | 0.51 | 0 |
| 3.35 | 0.86 | 1.06 | 0.47 | 2.40 | 0.93 | 1.50 | 2.22 | 2.62 | 6.12 | 2.58 | 1.52 | 0 | 0 | 3.44 | 7.38 | 3.64 | 5.31 | 0 | 1.07 | 0.71 | 0 |
| 3.45 | 0.58 | 1.30 | 0.52 | 2.90 | 1.25 | 1.55 | 1.66 | 2.55 | 6.93 | 2.20 | 2.40 | 0 | 0 | 3.38 | 5.63 | 5.86 | 6.41 | 0 | 0.92 | 1.03 | 0 |
| 3.55 | 0.43 | 1.39 | 0.64 | 2.67 | 1.54 | 1.66 | 0.83 | 2.61 | 6.23 | 1.59 | 2.90 | 0.06 | 0 | 2.70 | 4.21 | 6.66 | 6.62 | 0 | 1.01 | 1.20 | 0 |
| 3.65 | 0.39 | 1.23 | 0.78 | 2.23 | 1.53 | 1.62 | 0.35 | 2.77 | 4.13 | 0.95 | 3.09 | 0.14 | 0 | 2.01 | 4.39 | 6.97 | 4.86 | 0 | 0.91 | 1.07 | 0 |
| 3.75 | 0.44 | 1.06 | 0.86 | 1.47 | 1.29 | 1.55 | 0.11 | 2.38 | 2.19 | 0.54 | 3.61 | 0.24 | 0 | 1.39 | 3.12 | 5.89 | 3.31 | 0 | 0.64 | 1.22 | 0 |
| 3.85 | 0.57 | 0.78 | 0.92 | 0.81 | 0.95 | 1.11 | 0.03 | 2.31 | 0.93 | 0.39 | 3.16 | 0.28 | 0 | 0.79 | 1.78 | 3.16 | 1.58 | 0 | 0.46 | 1.00 | 0 |
| 3.95 | 0.65 | 0.59 | 0.94 | 0.39 | 0.66 | 1.14 | 0.01 | 1.93 | 0.35 | 0.28 | 3.17 | 0.59 | 0 | 0.54 | 1.52 | 2.02 | 0.50 | 0 | 0.25 | 0.86 | 0 |
| 4.05 | 0.63 | 0.60 | 0.89 | 0.43 | 0.43 | 0.96 | 0 | 1.49 | 0.09 | 0.22 | 2.33 | 0.72 | 0 | 0.28 | 0.80 | 0.86 | 0.19 | 0 | 0.22 | 0.74 | 0 |
| 4.15 | 0.60 | 0.71 | 0.76 | 0.85 | 0.45 | 0.78 | 0 | 1.18 | 0.03 | 0.16 | 2.03 | 1.06 | 0 | 0.17 | 0.55 | 0.38 | 0.05 | 0 | 0.07 | 0.67 | 0 |
| 4.25 | 0.55 | 0.93 | 0.73 | 1.42 | 0.61 | 0.65 | 0 | 0.94 | 0.01 | 0.11 | 1.47 | 1.53 | 0 | 0.16 | 0.47 | 0.02 | 0.03 | 0 | 0.04 | 0.58 | 0 |
| 4.35 | 0.49 | 1.23 | 0.75 | 1.87 | 1.01 | 0.56 | 0 | 0.68 | 0.01 | 0.12 | 1.03 | 1.58 | 0 | 0.08 | 0.24 | 0 | 0 | 0 | 0.04 | 0.47 | 0 |
| 4.45 | 0.50 | 1.61 | 0.79 | 2.01 | 1.64 | 0.46 | 0 | 0.56 | 0 | 0.09 | 0.80 | 1.89 | 0 | 0.10 | 0.12 | 0 | 0 | 0 | 0.04 | 0.56 | 0.15 |
| 4.55 | 0.54 | 1.85 | 1.00 | 1.60 | 2.16 | 0.44 | 0.01 | 0.48 | 0 | 0.12 | 0.57 | 1.48 | 0 | 0.14 | 0.13 | 0 | 0 | 0 | 0.04 | 0.64 | 0 |
| 4.65 | 0.69 | 1.93 | 1.08 | 1.13 | 2.33 | 0.51 | 0.04 | 0.34 | 0 | 0.17 | 0.49 | 1.92 | 0 | 0.17 | 0.02 | 0 | 0 | 0 | 0.18 | 0.60 | 0.07 |
| 4.75 | 0.96 | 1.70 | 1.23 | 0.71 | 2.09 | 0.60 | 0.12 | 0.20 | 0.03 | 0.32 | 0.54 | 1.46 | 0 | 0.30 | 0.02 | 0 | 0.02 | 0 | 0.35 | 0.68 | 0.13 |
| 4.85 | 1.32 | 1.40 | 1.25 | 0.48 | 1.74 | 0.72 | 0.35 | 0.25 | 0.04 | 0.67 | 0.46 | 1.56 | 0 | 0.45 | 0.02 | 0 | 0.08 | 0 | 0.70 | 0.58 | 0.32 |
| 4.95 | 1.64 | 1.11 | 1.37 | 0.52 | 1.32 | 0.85 | 0.77 | 0.27 | 0.10 | 1.09 | 0.74 | 1.41 | 0.01 | 0.68 | 0.06 | 0 | 0.22 | 0 | 1.14 | 0.61 | 0.44 |
| 5.05 | 1.88 | 0.83 | 1.33 | 0.74 | 0.94 | 1.01 | 1.33 | 0.32 | 0.37 | 1.61 | 0.87 | 1.20 | 0.01 | 0.94 | 0.03 | 0.01 | 0.58 | 0 | 1.78 | 0.55 | 0.90 |
| 5.15 | 1.94 | 0.66 | 1.18 | 1.10 | 0.72 | 1.07 | 1.98 | 0.34 | 0.72 | 1.89 | 0.98 | 1.59 | 0.08 | 1.05 | 0.10 | 0.04 | 1.10 | 0 | 2.00 | 0.48 | 1.50 |
| 5.25 | 1.71 | 0.56 | 1.04 | 1.36 | 0.53 | 1.13 | 2.25 | 0.45 | 1.22 | 1.98 | 1.22 | 1.58 | 0.12 | 1.19 | 0.21 | 0.07 | 2.04 | 0.01 | 1.99 | 0.30 | 1.77 |
| 5.35 | 1.36 | 0.46 | 0.91 | 1.42 | 0.43 | 1.19 | 2.06 | 0.54 | 1.69 | 1.74 | 1.13 | 1.84 | 0.35 | 1.21 | 0.55 | 0.20 | 3.11 | 0.01 | 1.73 | 0.35 | 1.92 |
| 5.45 | 1.06 | 0.39 | 0.73 | 1.35 | 0.38 | 1.08 | 1.76 | 0.57 | 1.92 | 1.47 | 1.13 | 2.30 | 0.61 | 1.04 | 0.53 | 0.73 | 3.72 | 0.04 | 1.53 | 0.42 | 2.83 |
| 5.55 | 0.85 | 0.39 | 0.66 | 1.16 | 0.36 | 1.17 | 1.56 | 0.68 | 1.75 | 1.17 | 1.20 | 2.99 | 1.16 | 0.87 | 0.77 | 1.51 | 3.21 | 0.15 | 1.42 | 0.46 | 4.57 |
| 5.65 | 0.80 | 0.45 | 0.59 | 0.96 | 0.34 | 1.06 | 1.78 | 0.68 | 1.49 | 0.89 | 1.06 | 3.08 | 1.45 | 0.81 | 0.80 | 2.39 | 2.38 | 0.16 | 1.68 | 0.47 | 4.93 |
| 5.75 | 0.90 | 0.56 | 0.59 | 0.81 | 0.40 | 1.03 | 2.15 | 0.72 | 1.34 | 0.80 | 1.04 | 3.55 | 2.01 | 0.57 | 1.12 | 4.41 | 1.49 | 0.40 | 2.37 | 0.64 | 4.86 |
| 5.85 | 1.00 | 0.78 | 0.60 | 0.76 | 0.56 | 0.94 | 2.44 | 0.75 | 1.03 | 0.75 | 1.00 | 3.48 | 2.35 | 0.48 | 1.20 | 5.00 | 0.82 | 0.59 | 3.00 | 0.84 | 5.81 |
| 5.95 | 1.01 | 1.06 | 0.61 | 0.87 | 0.76 | 0.94 | 2.44 | 0.87 | 0.70 | 0.74 | 0.88 | 2.94 | 2.77 | 0.53 | 1.38 | 5.38 | 0.57 | 0.92 | 2.85 | 0.74 | 6.04 |

At 1850 K:

| r (Å) | O–O | O–Al | O–Ca | O–Mn | O–Fe | O–Hg | Al–Al | Al–Ca | Al–Mn | Al–Fe | Al–Hg | Ca–Ca | Ca–Mn | Ca–Fe | Ca–Hg | Mn–Mn | Mn–Fe | Mn–Hg | Fe–Fe | Fe–Hg | Hg–Hg |
| --- | --- | --- | --- | --- | --- | --- | --- | --- | --- | --- | --- | --- | --- | --- | --- | --- | --- | --- | --- | --- | --- |
| 1.55 | 0 | 0.19 | 0 | 0 | 0 | 0 | 0 | 0 | 0 | 0 | 0 | 0 | 0 | 0 | 0 | 0 | 0 | 0 | 0 | 0 | 0 |
| 1.65 | 0 | 2.36 | 0 | 0.02 | 0.07 | 0 | 0 | 0 | 0 | 0 | 0 | 0 | 0 | 0 | 0 | 0 | 0 | 0 | 0 | 0 | 0 |
| 1.75 | 0 | 6.01 | 0 | 0.39 | 1.18 | 0 | 0 | 0 | 0 | 0 | 0 | 0 | 0 | 0 | 0 | 0 | 0 | 0 | 0 | 0 | 0 |
| 1.85 | 0 | 6.48 | 0 | 1.80 | 4.01 | 0 | 0 | 0 | 0 | 0 | 0 | 0 | 0 | 0 | 0 | 0 | 0 | 0 | 0 | 0 | 0 |
| 1.95 | 0 | 4.49 | 0.03 | 4.45 | 5.69 | 0 | 0 | 0 | 0 | 0 | 0 | 0 | 0 | 0 | 0 | 0 | 0 | 0 | 0 | 0 | 0 |
| 2.05 | 0 | 2.37 | 0.42 | 4.53 | 5.03 | 0.01 | 0 | 0 | 0 | 0 | 0 | 0 | 0 | 0 | 0 | 0 | 0 | 0 | 0 | 0 | 0 |
| 2.15 | 0 | 1.19 | 1.25 | 2.95 | 3.18 | 0.10 | 0 | 0 | 0 | 0 | 0 | 0 | 0 | 0 | 0 | 0 | 0 | 0 | 0 | 0 | 0 |
| 2.25 | 0.04 | 0.65 | 2.01 | 1.43 | 1.77 | 0.21 | 0 | 0 | 0 | 0 | 0 | 0 | 0 | 0 | 0 | 0 | 0 | 0 | 0 | 0 | 0 |
| 2.35 | 0.24 | 0.31 | 2.24 | 0.56 | 0.92 | 0.39 | 0 | 0 | 0 | 0 | 0 | 0 | 0 | 0 | 0 | 0 | 0 | 0 | 0.01 | 0 | 0 |
| 2.45 | 0.67 | 0.16 | 2.20 | 0.26 | 0.52 | 0.50 | 0.01 | 0 | 0 | 0.01 | 0 | 0 | 0 | 0 | 0 | 0 | 0 | 0 | 0.06 | 0 | 0 |
| 2.55 | 1.35 | 0.07 | 1.87 | 0.14 | 0.27 | 0.64 | 0.10 | 0.01 | 0 | 0.06 | 0 | 0 | 0 | 0.04 | 0.18 | 0.06 | 0 | 0 | 0.24 | 0 | 0 |
| 2.65 | 2.04 | 0.06 | 1.41 | 0.15 | 0.16 | 0.65 | 0.39 | 0.05 | 0 | 0.33 | 0.04 | 0 | 0 | 0.04 | 1.00 | 0.05 | 0.01 | 0 | 0.70 | 0 | 0 |
| 2.75 | 2.58 | 0.05 | 1.22 | 0.15 | 0.11 | 0.90 | 1.29 | 0.15 | 0.03 | 0.93 | 0.07 | 0 | 0 | 0.14 | 1.74 | 0.05 | 0.04 | 0 | 2.15 | 0.06 | 0 |
| 2.85 | 2.94 | 0.05 | 0.87 | 0.30 | 0.14 | 0.87 | 2.15 | 0.38 | 0.11 | 1.86 | 0.11 | 0 | 0 | 0.45 | 3.62 | 0.14 | 0.03 | 0 | 3.78 | 0.04 | 0 |
| 2.95 | 2.86 | 0.10 | 0.75 | 0.43 | 0.13 | 1.03 | 2.69 | 0.88 | 0.35 | 2.67 | 0.50 | 0 | 0 | 0.95 | 5.42 | 0.57 | 0.34 | 0 | 4.22 | 0.07 | 0 |
| 3.05 | 2.37 | 0.18 | 0.68 | 0.81 | 0.18 | 1.10 | 2.51 | 1.60 | 0.90 | 2.85 | 0.74 | 0 | 0 | 1.56 | 5.82 | 0.88 | 0.71 | 0 | 3.97 | 0.23 | 0 |
| 3.15 | 1.89 | 0.36 | 0.53 | 1.13 | 0.33 | 1.17 | 2.39 | 1.98 | 2.23 | 2.58 | 0.90 | 0.04 | 0 | 2.44 | 7.23 | 1.84 | 1.60 | 0 | 2.66 | 0.42 | 0 |
| 3.25 | 1.39 | 0.62 | 0.59 | 1.66 | 0.55 | 1.38 | 2.18 | 2.15 | 3.65 | 2.57 | 1.23 | 0 | 0 | 2.95 | 6.68 | 2.64 | 2.79 | 0 | 1.88 | 0.38 | 0 |
| 3.35 | 0.91 | 0.95 | 0.48 | 2.20 | 0.88 | 1.42 | 2.23 | 2.38 | 5.03 | 2.40 | 2.06 | 0 | 0 | 2.91 | 5.66 | 3.65 | 4.65 | 0 | 1.13 | 0.62 | 0 |
| 3.45 | 0.67 | 1.17 | 0.59 | 2.39 | 1.16 | 1.44 | 1.59 | 2.51 | 5.88 | 2.15 | 2.13 | 0.13 | 0 | 2.82 | 4.78 | 4.85 | 5.31 | 0 | 0.98 | 0.81 | 0 |
| 3.55 | 0.52 | 1.26 | 0.66 | 2.37 | 1.39 | 1.43 | 0.96 | 2.66 | 5.71 | 1.55 | 2.52 | 0.06 | 0 | 2.77 | 3.73 | 5.46 | 6.17 | 0 | 1.00 | 1.18 | 0 |
| 3.65 | 0.44 | 1.23 | 0.77 | 2.07 | 1.45 | 1.44 | 0.52 | 2.73 | 4.19 | 1.10 | 2.99 | 0.12 | 0 | 2.02 | 3.63 | 6.43 | 4.60 | 0 | 0.89 | 0.85 | 0.12 |
| 3.75 | 0.48 | 1.07 | 0.83 | 1.62 | 1.23 | 1.39 | 0.25 | 2.30 | 2.63 | 0.64 | 2.94 | 0.19 | 0 | 1.53 | 3.41 | 5.71 | 3.57 | 0 | 0.64 | 1.06 | 0 |
| 3.85 | 0.54 | 0.83 | 0.89 | 1.07 | 0.98 | 1.20 | 0.10 | 2.20 | 1.41 | 0.50 | 2.97 | 0.29 | 0 | 1.09 | 2.64 | 3.77 | 1.84 | 0 | 0.41 | 0.90 | 0.10 |
| 3.95 | 0.59 | 0.70 | 0.90 | 0.75 | 0.75 | 1.13 | 0.04 | 1.82 | 0.66 | 0.35 | 2.42 | 0.54 | 0 | 0.65 | 1.61 | 2.46 | 1.16 | 0 | 0.30 | 0.85 | 0.10 |
| 4.05 | 0.59 | 0.67 | 0.87 | 0.65 | 0.59 | 0.99 | 0.03 | 1.45 | 0.36 | 0.24 | 2.34 | 0.80 | 0 | 0.48 | 1.20 | 1.09 | 0.45 | 0 | 0.20 | 0.93 | 0.10 |
| 4.15 | 0.58 | 0.76 | 0.86 | 0.90 | 0.55 | 0.77 | 0.02 | 1.27 | 0.20 | 0.20 | 1.93 | 1.10 | 0 | 0.32 | 0.96 | 0.65 | 0.21 | 0 | 0.11 | 0.72 | 0 |
| 4.25 | 0.54 | 0.95 | 0.73 | 1.28 | 0.73 | 0.77 | 0 | 0.96 | 0.05 | 0.14 | 1.74 | 1.27 | 0 | 0.18 | 0.64 | 0.21 | 0.07 | 0 | 0.09 | 0.70 | 0.17 |
| 4.35 | 0.54 | 1.24 | 0.85 | 1.63 | 1.08 | 0.65 | 0 | 0.73 | 0.03 | 0.12 | 1.17 | 1.55 | 0 | 0.16 | 0.37 | 0.02 | 0.02 | 0 | 0.06 | 0.64 | 0.16 |
| 4.45 | 0.52 | 1.54 | 0.87 | 1.74 | 1.55 | 0.52 | 0 | 0.60 | 0.01 | 0.11 | 0.98 | 1.25 | 0 | 0.14 | 0.33 | 0.02 | 0.04 | 0 | 0.07 | 0.75 | 0.16 |
| 4.55 | 0.59 | 1.72 | 0.96 | 1.54 | 1.92 | 0.56 | 0.01 | 0.47 | 0.01 | 0.14 | 0.76 | 2.24 | 0 | 0.15 | 0.24 | 0 | 0 | 0 | 0.09 | 0.64 | 0.30 |
| 4.65 | 0.74 | 1.78 | 1.06 | 1.23 | 2.14 | 0.61 | 0.07 | 0.35 | 0.02 | 0.21 | 0.78 | 1.84 | 0 | 0.22 | 0.11 | 0 | 0.03 | 0 | 0.25 | 0.67 | 0.29 |
| 4.75 | 0.96 | 1.64 | 1.19 | 0.87 | 2.02 | 0.66 | 0.16 | 0.33 | 0.03 | 0.41 | 0.59 | 1.65 | 0.01 | 0.32 | 0.09 | 0 | 0.05 | 0.02 | 0.46 | 0.61 | 0.55 |
| 4.85 | 1.25 | 1.41 | 1.27 | 0.70 | 1.72 | 0.78 | 0.35 | 0.33 | 0.09 | 0.64 | 0.60 | 1.63 | 0 | 0.48 | 0.08 | 0 | 0.12 | 0 | 0.72 | 0.64 | 0.39 |
| 4.95 | 1.56 | 1.15 | 1.26 | 0.65 | 1.40 | 0.86 | 0.77 | 0.33 | 0.22 | 1.11 | 0.75 | 1.74 | 0.02 | 0.60 | 0.17 | 0 | 0.31 | 0 | 1.32 | 0.58 | 1.46 |
| 5.05 | 1.75 | 0.91 | 1.20 | 0.80 | 1.04 | 0.93 | 1.16 | 0.34 | 0.40 | 1.47 | 0.81 | 1.44 | 0.04 | 0.72 | 0.14 | 0.06 | 0.69 | 0 | 1.55 | 0.50 | 1.81 |
| 5.15 | 1.76 | 0.72 | 1.17 | 0.98 | 0.83 | 1.04 | 1.57 | 0.40 | 0.68 | 1.68 | 0.99 | 1.71 | 0.12 | 0.94 | 0.29 | 0.13 | 1.23 | 0.01 | 1.81 | 0.43 | 1.35 |
| 5.25 | 1.66 | 0.59 | 1.05 | 1.20 | 0.59 | 1.05 | 2.00 | 0.42 | 1.16 | 1.75 | 0.96 | 1.90 | 0.18 | 1.11 | 0.20 | 0.25 | 2.01 | 0.03 | 1.85 | 0.47 | 2.42 |
| 5.35 | 1.43 | 0.51 | 0.91 | 1.31 | 0.48 | 1.13 | 2.05 | 0.52 | 1.43 | 1.68 | 0.94 | 1.93 | 0.41 | 1.04 | 0.39 | 0.30 | 2.66 | 0.03 | 1.69 | 0.38 | 2.61 |
| 5.45 | 1.18 | 0.46 | 0.75 | 1.27 | 0.40 | 1.08 | 1.95 | 0.68 | 1.58 | 1.57 | 1.14 | 2.05 | 0.59 | 0.91 | 0.51 | 0.72 | 3.01 | 0.03 | 1.52 | 0.44 | 3.39 |
| 5.55 | 0.97 | 0.44 | 0.68 | 1.23 | 0.38 | 1.02 | 1.85 | 0.69 | 1.72 | 1.24 | 1.08 | 2.59 | 1.09 | 0.93 | 0.87 | 1.65 | 3.02 | 0.19 | 1.56 | 0.52 | 4.07 |
| 5.65 | 0.90 | 0.48 | 0.68 | 1.02 | 0.37 | 1.05 | 1.79 | 0.73 | 1.58 | 0.99 | 1.14 | 2.80 | 1.40 | 0.91 | 0.91 | 2.34 | 2.56 | 0.19 | 1.75 | 0.64 | 3.74 |
| 5.75 | 0.91 | 0.58 | 0.64 | 0.95 | 0.44 | 1.04 | 2.10 | 0.79 | 1.29 | 0.85 | 1.07 | 2.88 | 1.80 | 0.62 | 0.95 | 3.71 | 1.64 | 0.48 | 2.23 | 0.55 | 3.94 |
| 5.85 | 0.96 | 0.76 | 0.64 | 0.87 | 0.56 | 0.97 | 2.21 | 0.74 | 1.10 | 0.80 | 1.07 | 2.90 | 2.20 | 0.61 | 1.26 | 4.33 | 1.12 | 0.42 | 2.51 | 0.66 | 4.08 |
| 5.95 | 0.96 | 1.02 | 0.69 | 0.97 | 0.78 | 0.95 | 2.36 | 0.81 | 0.75 | 0.75 | 0.96 | 2.93 | 2.24 | 0.53 | 1.38 | 4.84 | 0.71 | 0.87 | 2.70 | 0.88 | 3.67 |

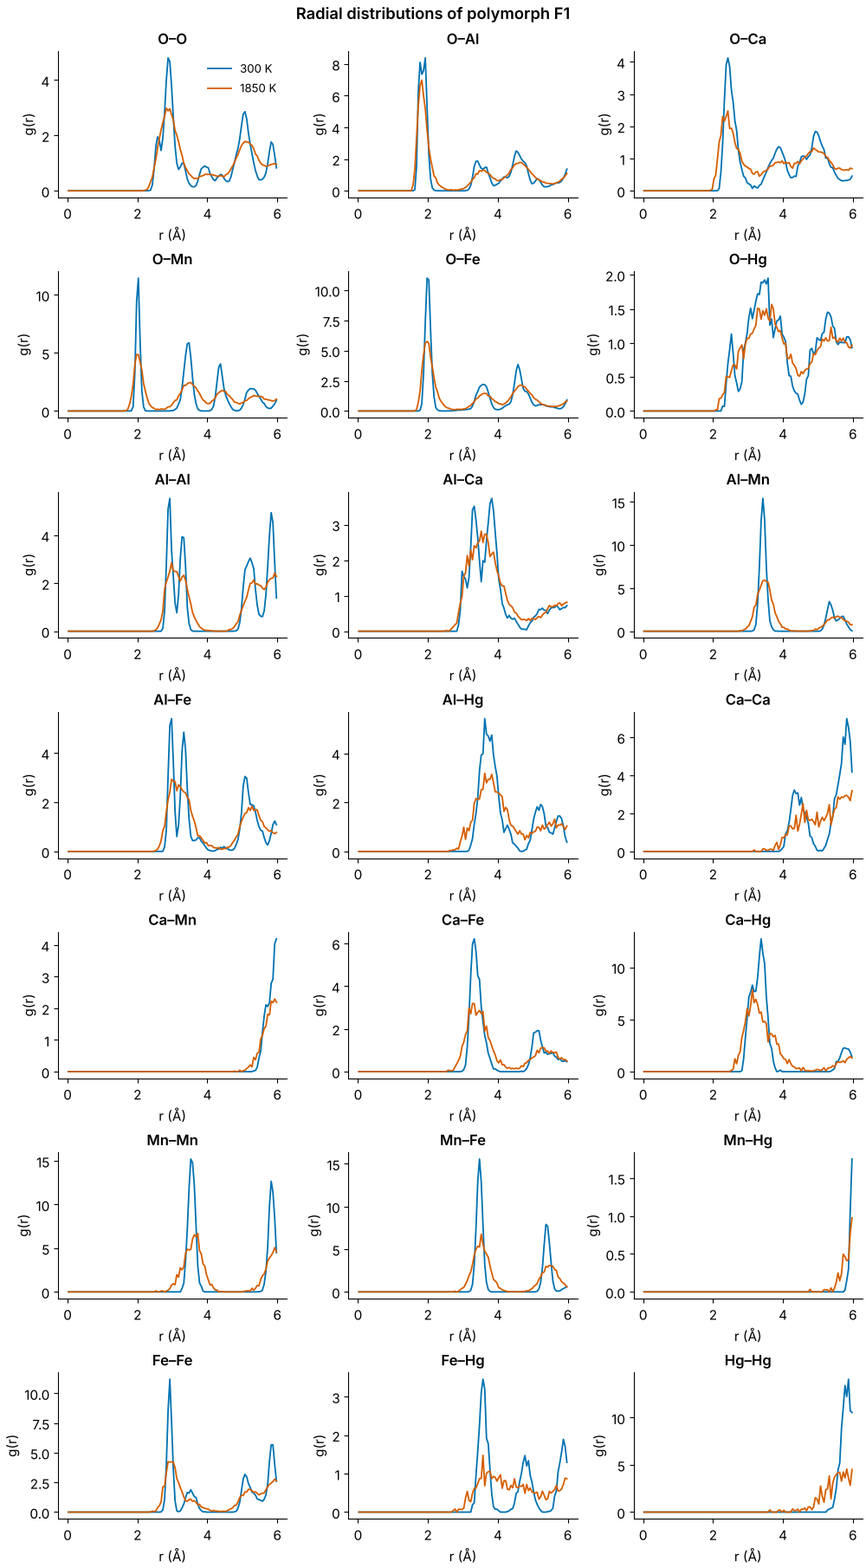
The radial distribution of each pair of elements in polymorph F1, at 300 and 1850 K.

The number of neighbours is the integral of 4πr²ρ g(r) out to the minimum after the first peak, on the finer steps. A peak under 0.8 doesn't count, and a pair is left out unless g(r), smoothed, then falls to under 1 and under 0.6 of the peak within the range gathered.

| T (K) | Pair | Peak (Å) | Height | Minimum (Å) | Of the second round the first | Of the first round the second |
| --- | --- | --- | --- | --- | --- | --- |
| 300 | O–O | 2.88 | 4.8 | 3.60 | 10.30 | 10.30 |
| 700 | O–O | 2.93 | 4.0 | 3.65 | 10.39 | 10.39 |
| 1075 | O–O | 2.88 | 3.4 | 3.65 | 10.39 | 10.39 |
| 1450 | O–O | 2.93 | 3.2 | 3.65 | 10.36 | 10.36 |
| 1850 | O–O | 2.83 | 3.0 | 3.70 | 10.50 | 10.50 |
| 300 | O–Al | 1.93 | 8.4 | 2.40 | 1.50 | 5.00 |
| 700 | O–Al | 1.78 | 7.7 | 2.70 | 1.50 | 5.00 |
| 1075 | O–Al | 1.83 | 7.8 | 2.75 | 1.50 | 5.00 |
| 1450 | O–Al | 1.83 | 7.4 | 2.75 | 1.50 | 5.00 |
| 1850 | O–Al | 1.83 | 7.0 | 2.75 | 1.50 | 4.99 |
| 300 | O–Ca | 2.43 | 4.1 | 3.25 | 0.60 | 6.04 |
| 700 | O–Ca | 2.38 | 3.3 | 3.20 | 0.59 | 5.94 |
| 1075 | O–Ca | 2.38 | 2.9 | 3.35 | 0.63 | 6.26 |
| 1450 | O–Ca | 2.38 | 2.6 | 3.40 | 0.65 | 6.47 |
| 1850 | O–Ca | 2.43 | 2.5 | 3.35 | 0.62 | 6.23 |
| 300 | O–Mn | 2.02 | 11.4 | 2.40 | 0.40 | 4.00 |
| 700 | O–Mn | 2.02 | 8.0 | 2.55 | 0.40 | 4.00 |
| 1075 | O–Mn | 2.02 | 6.3 | 2.65 | 0.40 | 4.00 |
| 1450 | O–Mn | 2.02 | 5.2 | 2.70 | 0.40 | 4.03 |
| 1850 | O–Mn | 1.98 | 4.9 | 2.65 | 0.40 | 4.02 |
| 300 | O–Fe | 1.98 | 11.0 | 2.50 | 1.35 | 5.40 |
| 700 | O–Fe | 1.98 | 8.7 | 2.65 | 1.36 | 5.43 |
| 1075 | O–Fe | 1.98 | 7.4 | 2.70 | 1.36 | 5.45 |
| 1450 | O–Fe | 1.98 | 6.4 | 2.80 | 1.37 | 5.50 |
| 1850 | O–Fe | 1.98 | 5.8 | 2.80 | 1.38 | 5.50 |
| 300 | O–Hg | 2.53 | 1.1 | 2.75 | 0.05 | 1.03 |
| 700 | O–Hg | 3.53 | 1.8 | 4.50 | 0.79 | 15.74 |
| 1075 | O–Hg | 3.48 | 1.8 | 4.50 | 0.78 | 15.66 |
| 1450 | O–Hg | 3.53 | 1.7 | 4.55 | 0.79 | 15.81 |
| 1850 | O–Hg | 3.28 | 1.5 | 4.50 | 0.76 | 15.26 |
| 1075 | Al–Al | 2.88 | 3.4 | 4.15 | 3.33 | 3.33 |
| 1450 | Al–Al | 2.93 | 3.2 | 4.25 | 3.33 | 3.33 |
| 1850 | Al–Al | 2.98 | 2.9 | 4.35 | 3.33 | 3.33 |
| 1075 | Al–Ca | 3.62 | 2.9 | 4.75 | 2.34 | 7.02 |
| 1450 | Al–Ca | 3.68 | 2.8 | 4.80 | 2.33 | 7.00 |
| 1850 | Al–Ca | 3.53 | 2.8 | 4.85 | 2.33 | 6.99 |
| 300 | Al–Mn | 3.43 | 15.4 | 4.00 | 2.33 | 7.00 |
| 700 | Al–Mn | 3.43 | 10.4 | 4.15 | 2.33 | 7.00 |
| 1075 | Al–Mn | 3.48 | 8.4 | 4.45 | 2.33 | 7.00 |
| 1450 | Al–Mn | 3.43 | 7.0 | 4.55 | 2.33 | 7.00 |
| 1850 | Al–Mn | 3.48 | 5.9 | 4.55 | 2.33 | 7.00 |
| 1075 | Al–Fe | 2.98 | 3.5 | 4.50 | 3.60 | 4.32 |
| 1450 | Al–Fe | 2.98 | 3.0 | 4.50 | 3.59 | 4.30 |
| 1850 | Al–Fe | 2.98 | 2.9 | 4.45 | 3.57 | 4.28 |
| 300 | Al–Hg | 3.62 | 5.4 | 4.70 | 1.33 | 8.00 |
| 700 | Al–Hg | 3.78 | 4.4 | 4.75 | 1.34 | 8.05 |
| 1075 | Al–Hg | 3.78 | 4.4 | 4.75 | 1.34 | 8.04 |
| 1450 | Al–Hg | 3.73 | 3.7 | 4.70 | 1.32 | 7.92 |
| 1850 | Al–Hg | 3.62 | 3.2 | 4.80 | 1.34 | 8.06 |
| 300 | Ca–Ca | 4.33 | 3.2 | 5.10 | 2.00 | 2.00 |
| 700 | Ca–Ca | 4.42 | 2.7 | 5.10 | 2.02 | 2.02 |
| 1075 | Ca–Ca | 4.42 | 2.3 | 5.05 | 2.00 | 2.00 |
| 300 | Ca–Fe | 3.33 | 6.2 | 4.20 | 4.00 | 1.60 |
| 700 | Ca–Fe | 3.33 | 5.1 | 4.45 | 4.00 | 1.60 |
| 1075 | Ca–Fe | 3.28 | 4.3 | 4.40 | 4.00 | 1.60 |
| 1450 | Ca–Fe | 3.28 | 3.6 | 4.40 | 3.99 | 1.60 |
| 1850 | Ca–Fe | 3.28 | 3.2 | 4.50 | 4.05 | 1.62 |
| 300 | Ca–Hg | 3.38 | 12.7 | 4.10 | 2.00 | 4.00 |
| 700 | Ca–Hg | 3.33 | 9.4 | 4.40 | 2.00 | 4.00 |
| 1075 | Ca–Hg | 3.18 | 9.2 | 4.60 | 2.00 | 4.00 |
| 1450 | Ca–Hg | 3.08 | 7.9 | 4.80 | 2.00 | 4.00 |
| 1850 | Ca–Hg | 3.12 | 7.9 | 4.80 | 1.99 | 3.98 |
| 300 | Mn–Mn | 3.53 | 15.2 | 4.05 | 3.00 | 3.00 |
| 700 | Mn–Mn | 3.58 | 11.6 | 4.20 | 3.00 | 3.00 |
| 1075 | Mn–Mn | 3.53 | 10.0 | 4.35 | 3.00 | 3.00 |
| 1450 | Mn–Mn | 3.68 | 7.4 | 4.45 | 3.00 | 3.00 |
| 1850 | Mn–Mn | 3.73 | 6.7 | 4.60 | 3.00 | 3.00 |
| 300 | Mn–Fe | 3.48 | 15.6 | 3.95 | 6.00 | 2.40 |
| 700 | Mn–Fe | 3.48 | 10.3 | 4.15 | 6.00 | 2.40 |
| 1075 | Mn–Fe | 3.48 | 8.7 | 4.40 | 6.00 | 2.40 |
| 1450 | Mn–Fe | 3.53 | 7.0 | 4.60 | 6.00 | 2.40 |
| 1850 | Mn–Fe | 3.53 | 6.8 | 4.60 | 6.01 | 2.40 |
| 300 | Fe–Fe | 2.93 | 11.2 | 3.20 | 2.40 | 2.40 |
| 700 | Fe–Fe | 2.98 | 7.1 | 3.30 | 2.51 | 2.51 |
| 1075 | Fe–Fe | 2.93 | 5.8 | 4.45 | 3.60 | 3.60 |
| 1450 | Fe–Fe | 3.03 | 5.0 | 4.45 | 3.60 | 3.60 |
| 1850 | Fe–Fe | 2.88 | 4.2 | 4.45 | 3.60 | 3.60 |
| 300 | Fe–Hg | 3.58 | 3.5 | 4.20 | 0.40 | 2.00 |
| 700 | Fe–Hg | 3.62 | 2.2 | 4.20 | 0.40 | 1.98 |
| 1075 | Fe–Hg | 3.68 | 1.9 | 4.20 | 0.39 | 1.96 |
| 1450 | Fe–Hg | 3.78 | 1.4 | 5.30 | 0.78 | 3.88 |
| 1850 | Fe–Hg | 3.58 | 1.5 | 5.40 | 0.81 | 4.04 |

### Vibrational spectra

Each element's spectrum is the power of the Fourier transform of its velocities, in overlapping windows of 4 ps, with the frequencies corrected for the time step. For comparison the 972 harmonic modes of the same box were found at 0 K by finite displacements, up to 28.7 THz, and none is imaginary beyond 0.3i THz. The difference between the two is from expansion and anharmonic motion.

The spectrum of O in 1/THz, smoothed by a Gaussian of σ = 0.30 THz, up to 32.8 THz and without the empty rows:

| THz | Harmonic | 300 K | 700 K | 1075 K | 1450 K | 1850 K |
| --- | --- | --- | --- | --- | --- | --- |
| 0.25 | 0.001 | 0.000 | 0.000 | 0.000 | 0.000 | 0.000 |
| 0.75 | 0.000 | 0.001 | 0.001 | 0.001 | 0.001 | 0.002 |
| 1.25 | 0.001 | 0.002 | 0.003 | 0.004 | 0.004 | 0.005 |
| 1.75 | 0.003 | 0.006 | 0.006 | 0.007 | 0.009 | 0.010 |
| 2.25 | 0.008 | 0.010 | 0.010 | 0.012 | 0.015 | 0.016 |
| 2.75 | 0.014 | 0.014 | 0.014 | 0.016 | 0.019 | 0.020 |
| 3.25 | 0.018 | 0.017 | 0.017 | 0.020 | 0.021 | 0.023 |
| 3.75 | 0.020 | 0.019 | 0.020 | 0.023 | 0.023 | 0.025 |
| 4.25 | 0.019 | 0.020 | 0.021 | 0.024 | 0.025 | 0.028 |
| 4.75 | 0.022 | 0.024 | 0.025 | 0.027 | 0.029 | 0.031 |
| 5.25 | 0.026 | 0.028 | 0.027 | 0.029 | 0.031 | 0.034 |
| 5.75 | 0.028 | 0.028 | 0.029 | 0.032 | 0.034 | 0.038 |
| 6.25 | 0.031 | 0.031 | 0.033 | 0.035 | 0.037 | 0.041 |
| 6.75 | 0.033 | 0.032 | 0.035 | 0.037 | 0.040 | 0.044 |
| 7.25 | 0.034 | 0.031 | 0.033 | 0.039 | 0.044 | 0.048 |
| 7.75 | 0.031 | 0.031 | 0.036 | 0.044 | 0.048 | 0.052 |
| 8.25 | 0.035 | 0.036 | 0.043 | 0.050 | 0.054 | 0.056 |
| 8.75 | 0.038 | 0.044 | 0.049 | 0.053 | 0.059 | 0.059 |
| 9.25 | 0.042 | 0.054 | 0.056 | 0.056 | 0.062 | 0.062 |
| 9.75 | 0.062 | 0.062 | 0.060 | 0.064 | 0.064 | 0.064 |
| 10.25 | 0.055 | 0.066 | 0.067 | 0.069 | 0.068 | 0.065 |
| 10.75 | 0.064 | 0.073 | 0.073 | 0.072 | 0.069 | 0.066 |
| 11.25 | 0.082 | 0.080 | 0.075 | 0.069 | 0.066 | 0.064 |
| 11.75 | 0.085 | 0.076 | 0.072 | 0.067 | 0.066 | 0.064 |
| 12.25 | 0.072 | 0.072 | 0.071 | 0.068 | 0.067 | 0.063 |
| 12.75 | 0.074 | 0.073 | 0.070 | 0.067 | 0.065 | 0.063 |
| 13.25 | 0.075 | 0.071 | 0.064 | 0.064 | 0.062 | 0.061 |
| 13.75 | 0.059 | 0.064 | 0.060 | 0.062 | 0.060 | 0.060 |
| 14.25 | 0.055 | 0.060 | 0.059 | 0.059 | 0.058 | 0.059 |
| 14.75 | 0.060 | 0.061 | 0.058 | 0.057 | 0.057 | 0.056 |
| 15.25 | 0.062 | 0.055 | 0.055 | 0.057 | 0.058 | 0.054 |
| 15.75 | 0.049 | 0.050 | 0.056 | 0.059 | 0.057 | 0.053 |
| 16.25 | 0.043 | 0.058 | 0.065 | 0.062 | 0.054 | 0.052 |
| 16.75 | 0.062 | 0.071 | 0.069 | 0.057 | 0.050 | 0.048 |
| 17.25 | 0.080 | 0.072 | 0.059 | 0.050 | 0.045 | 0.044 |
| 17.75 | 0.067 | 0.063 | 0.049 | 0.046 | 0.043 | 0.043 |
| 18.25 | 0.063 | 0.046 | 0.042 | 0.041 | 0.040 | 0.041 |
| 18.75 | 0.041 | 0.034 | 0.036 | 0.038 | 0.039 | 0.039 |
| 19.25 | 0.032 | 0.033 | 0.035 | 0.036 | 0.039 | 0.038 |
| 19.75 | 0.027 | 0.033 | 0.035 | 0.038 | 0.038 | 0.036 |
| 20.25 | 0.037 | 0.036 | 0.039 | 0.038 | 0.036 | 0.034 |
| 20.75 | 0.043 | 0.039 | 0.039 | 0.036 | 0.034 | 0.032 |
| 21.25 | 0.042 | 0.040 | 0.036 | 0.034 | 0.030 | 0.028 |
| 21.75 | 0.041 | 0.038 | 0.031 | 0.029 | 0.026 | 0.024 |
| 22.25 | 0.036 | 0.029 | 0.028 | 0.023 | 0.022 | 0.019 |
| 22.75 | 0.021 | 0.025 | 0.024 | 0.018 | 0.017 | 0.017 |
| 23.25 | 0.028 | 0.021 | 0.017 | 0.014 | 0.014 | 0.014 |
| 23.75 | 0.023 | 0.012 | 0.010 | 0.011 | 0.011 | 0.012 |
| 24.25 | 0.005 | 0.005 | 0.007 | 0.009 | 0.010 | 0.010 |
| 24.75 | 0.000 | 0.003 | 0.006 | 0.009 | 0.009 | 0.009 |
| 25.25 | 0.000 | 0.002 | 0.007 | 0.009 | 0.008 | 0.009 |
| 25.75 | 0.000 | 0.003 | 0.009 | 0.007 | 0.007 | 0.008 |
| 26.25 | 0.004 | 0.008 | 0.008 | 0.006 | 0.007 | 0.007 |
| 26.75 | 0.016 | 0.009 | 0.006 | 0.007 | 0.007 | 0.006 |
| 27.25 | 0.005 | 0.004 | 0.007 | 0.008 | 0.006 | 0.005 |
| 27.75 | 0.001 | 0.005 | 0.011 | 0.007 | 0.005 | 0.004 |
| 28.25 | 0.009 | 0.011 | 0.008 | 0.004 | 0.004 | 0.004 |
| 28.75 | 0.015 | 0.005 | 0.003 | 0.003 | 0.003 | 0.003 |
| 29.25 | 0.002 | 0.001 | 0.002 | 0.002 | 0.002 | 0.003 |
| 29.75 | 0.000 | 0.001 | 0.001 | 0.002 | 0.002 | 0.002 |
| 30.25 | 0.000 | 0.000 | 0.001 | 0.001 | 0.002 | 0.002 |
| 30.75 | 0.000 | 0.000 | 0.001 | 0.001 | 0.002 | 0.002 |
| 31.25 | 0.000 | 0.000 | 0.001 | 0.001 | 0.001 | 0.002 |
| 31.75 | 0.000 | 0.000 | 0.001 | 0.001 | 0.001 | 0.001 |
| 32.25 | 0.000 | 0.000 | 0.001 | 0.001 | 0.001 | 0.001 |
| 32.75 | 0.000 | 0.000 | 0.001 | 0.001 | 0.001 | 0.001 |

The spectrum of Al in 1/THz, smoothed by a Gaussian of σ = 0.30 THz, up to 32.8 THz and without the empty rows:

| THz | Harmonic | 300 K | 700 K | 1075 K | 1450 K | 1850 K |
| --- | --- | --- | --- | --- | --- | --- |
| 0.25 | 0.003 | 0.000 | 0.000 | 0.000 | 0.000 | 0.000 |
| 0.75 | 0.000 | 0.001 | 0.001 | 0.001 | 0.001 | 0.002 |
| 1.25 | 0.002 | 0.002 | 0.003 | 0.004 | 0.004 | 0.005 |
| 1.75 | 0.004 | 0.007 | 0.006 | 0.008 | 0.010 | 0.011 |
| 2.25 | 0.011 | 0.013 | 0.011 | 0.013 | 0.016 | 0.018 |
| 2.75 | 0.016 | 0.016 | 0.016 | 0.018 | 0.020 | 0.022 |
| 3.25 | 0.019 | 0.019 | 0.020 | 0.021 | 0.024 | 0.026 |
| 3.75 | 0.022 | 0.021 | 0.022 | 0.024 | 0.027 | 0.029 |
| 4.25 | 0.019 | 0.020 | 0.025 | 0.028 | 0.031 | 0.036 |
| 4.75 | 0.028 | 0.029 | 0.033 | 0.036 | 0.038 | 0.040 |
| 5.25 | 0.036 | 0.038 | 0.038 | 0.041 | 0.044 | 0.046 |
| 5.75 | 0.038 | 0.040 | 0.042 | 0.047 | 0.051 | 0.052 |
| 6.25 | 0.047 | 0.048 | 0.053 | 0.053 | 0.055 | 0.054 |
| 6.75 | 0.052 | 0.051 | 0.058 | 0.056 | 0.054 | 0.054 |
| 7.25 | 0.053 | 0.051 | 0.054 | 0.056 | 0.054 | 0.055 |
| 7.75 | 0.047 | 0.048 | 0.057 | 0.059 | 0.058 | 0.058 |
| 8.25 | 0.057 | 0.055 | 0.064 | 0.065 | 0.061 | 0.060 |
| 8.75 | 0.064 | 0.062 | 0.061 | 0.063 | 0.061 | 0.062 |
| 9.25 | 0.050 | 0.055 | 0.057 | 0.061 | 0.062 | 0.064 |
| 9.75 | 0.052 | 0.057 | 0.059 | 0.062 | 0.064 | 0.066 |
| 10.25 | 0.059 | 0.065 | 0.062 | 0.063 | 0.065 | 0.067 |
| 10.75 | 0.056 | 0.066 | 0.064 | 0.066 | 0.066 | 0.069 |
| 11.25 | 0.072 | 0.072 | 0.070 | 0.069 | 0.069 | 0.070 |
| 11.75 | 0.073 | 0.070 | 0.071 | 0.070 | 0.071 | 0.068 |
| 12.25 | 0.063 | 0.071 | 0.075 | 0.073 | 0.071 | 0.065 |
| 12.75 | 0.078 | 0.082 | 0.080 | 0.074 | 0.066 | 0.063 |
| 13.25 | 0.092 | 0.087 | 0.075 | 0.068 | 0.061 | 0.058 |
| 13.75 | 0.077 | 0.080 | 0.065 | 0.059 | 0.055 | 0.056 |
| 14.25 | 0.067 | 0.062 | 0.053 | 0.050 | 0.051 | 0.051 |
| 14.75 | 0.056 | 0.052 | 0.046 | 0.042 | 0.047 | 0.047 |
| 15.25 | 0.050 | 0.042 | 0.040 | 0.039 | 0.044 | 0.046 |
| 15.75 | 0.033 | 0.034 | 0.038 | 0.041 | 0.044 | 0.046 |
| 16.25 | 0.027 | 0.038 | 0.042 | 0.043 | 0.044 | 0.047 |
| 16.75 | 0.042 | 0.042 | 0.044 | 0.043 | 0.043 | 0.046 |
| 17.25 | 0.044 | 0.043 | 0.041 | 0.043 | 0.043 | 0.044 |
| 17.75 | 0.039 | 0.044 | 0.040 | 0.043 | 0.044 | 0.041 |
| 18.25 | 0.047 | 0.040 | 0.040 | 0.044 | 0.042 | 0.038 |
| 18.75 | 0.038 | 0.040 | 0.039 | 0.039 | 0.039 | 0.035 |
| 19.25 | 0.042 | 0.041 | 0.034 | 0.034 | 0.037 | 0.034 |
| 19.75 | 0.031 | 0.029 | 0.033 | 0.035 | 0.034 | 0.031 |
| 20.25 | 0.027 | 0.030 | 0.037 | 0.035 | 0.030 | 0.027 |
| 20.75 | 0.037 | 0.039 | 0.036 | 0.031 | 0.026 | 0.024 |
| 21.25 | 0.048 | 0.038 | 0.029 | 0.026 | 0.023 | 0.021 |
| 21.75 | 0.038 | 0.029 | 0.025 | 0.022 | 0.019 | 0.018 |
| 22.25 | 0.020 | 0.023 | 0.023 | 0.019 | 0.017 | 0.015 |
| 22.75 | 0.018 | 0.022 | 0.021 | 0.015 | 0.014 | 0.013 |
| 23.25 | 0.027 | 0.019 | 0.015 | 0.011 | 0.011 | 0.011 |
| 23.75 | 0.022 | 0.011 | 0.009 | 0.009 | 0.009 | 0.009 |
| 24.25 | 0.005 | 0.004 | 0.005 | 0.008 | 0.008 | 0.008 |
| 24.75 | 0.000 | 0.002 | 0.005 | 0.008 | 0.007 | 0.007 |
| 25.25 | 0.000 | 0.002 | 0.006 | 0.008 | 0.006 | 0.007 |
| 25.75 | 0.000 | 0.003 | 0.008 | 0.006 | 0.006 | 0.006 |
| 26.25 | 0.004 | 0.007 | 0.007 | 0.005 | 0.006 | 0.006 |
| 26.75 | 0.017 | 0.009 | 0.005 | 0.006 | 0.006 | 0.005 |
| 27.25 | 0.005 | 0.004 | 0.006 | 0.007 | 0.005 | 0.004 |
| 27.75 | 0.001 | 0.005 | 0.009 | 0.006 | 0.004 | 0.004 |
| 28.25 | 0.008 | 0.010 | 0.007 | 0.003 | 0.003 | 0.003 |
| 28.75 | 0.013 | 0.005 | 0.003 | 0.002 | 0.002 | 0.003 |
| 29.25 | 0.001 | 0.001 | 0.001 | 0.002 | 0.002 | 0.002 |
| 29.75 | 0.000 | 0.001 | 0.001 | 0.001 | 0.002 | 0.002 |
| 30.25 | 0.000 | 0.000 | 0.001 | 0.001 | 0.001 | 0.002 |
| 30.75 | 0.000 | 0.000 | 0.001 | 0.001 | 0.001 | 0.002 |
| 31.25 | 0.000 | 0.000 | 0.001 | 0.001 | 0.001 | 0.001 |
| 31.75 | 0.000 | 0.000 | 0.001 | 0.001 | 0.001 | 0.001 |
| 32.25 | 0.000 | 0.000 | 0.001 | 0.001 | 0.001 | 0.001 |
| 32.75 | 0.000 | 0.000 | 0.000 | 0.001 | 0.001 | 0.001 |

The spectrum of Ca in 1/THz, smoothed by a Gaussian of σ = 0.30 THz, up to 32.8 THz and without the empty rows:

| THz | Harmonic | 300 K | 700 K | 1075 K | 1450 K | 1850 K |
| --- | --- | --- | --- | --- | --- | --- |
| 0.25 | 0.004 | 0.003 | 0.003 | 0.003 | 0.005 | 0.007 |
| 0.75 | 0.002 | 0.008 | 0.016 | 0.018 | 0.021 | 0.030 |
| 1.25 | 0.014 | 0.026 | 0.040 | 0.044 | 0.044 | 0.055 |
| 1.75 | 0.032 | 0.041 | 0.053 | 0.061 | 0.068 | 0.077 |
| 2.25 | 0.061 | 0.059 | 0.072 | 0.085 | 0.098 | 0.106 |
| 2.75 | 0.122 | 0.121 | 0.120 | 0.136 | 0.145 | 0.143 |
| 3.25 | 0.211 | 0.210 | 0.189 | 0.182 | 0.175 | 0.177 |
| 3.75 | 0.226 | 0.207 | 0.203 | 0.185 | 0.192 | 0.183 |
| 4.25 | 0.178 | 0.171 | 0.196 | 0.189 | 0.191 | 0.182 |
| 4.75 | 0.201 | 0.192 | 0.189 | 0.183 | 0.174 | 0.167 |
| 5.25 | 0.206 | 0.196 | 0.166 | 0.163 | 0.154 | 0.143 |
| 5.75 | 0.167 | 0.151 | 0.130 | 0.136 | 0.128 | 0.122 |
| 6.25 | 0.114 | 0.115 | 0.112 | 0.114 | 0.107 | 0.102 |
| 6.75 | 0.087 | 0.099 | 0.107 | 0.092 | 0.088 | 0.086 |
| 7.25 | 0.078 | 0.086 | 0.085 | 0.078 | 0.073 | 0.072 |
| 7.75 | 0.054 | 0.064 | 0.062 | 0.062 | 0.059 | 0.059 |
| 8.25 | 0.044 | 0.046 | 0.049 | 0.049 | 0.047 | 0.047 |
| 8.75 | 0.047 | 0.047 | 0.042 | 0.041 | 0.040 | 0.040 |
| 9.25 | 0.040 | 0.039 | 0.036 | 0.032 | 0.032 | 0.034 |
| 9.75 | 0.030 | 0.025 | 0.026 | 0.025 | 0.027 | 0.027 |
| 10.25 | 0.014 | 0.018 | 0.018 | 0.019 | 0.021 | 0.023 |
| 10.75 | 0.013 | 0.014 | 0.014 | 0.016 | 0.016 | 0.018 |
| 11.25 | 0.013 | 0.010 | 0.011 | 0.013 | 0.013 | 0.014 |
| 11.75 | 0.009 | 0.007 | 0.008 | 0.011 | 0.011 | 0.012 |
| 12.25 | 0.004 | 0.005 | 0.007 | 0.008 | 0.010 | 0.010 |
| 12.75 | 0.003 | 0.004 | 0.006 | 0.007 | 0.008 | 0.008 |
| 13.25 | 0.003 | 0.004 | 0.005 | 0.006 | 0.007 | 0.007 |
| 13.75 | 0.002 | 0.003 | 0.004 | 0.005 | 0.006 | 0.006 |
| 14.25 | 0.002 | 0.003 | 0.004 | 0.004 | 0.005 | 0.005 |
| 14.75 | 0.002 | 0.003 | 0.003 | 0.004 | 0.004 | 0.005 |
| 15.25 | 0.002 | 0.002 | 0.003 | 0.003 | 0.004 | 0.004 |
| 15.75 | 0.001 | 0.002 | 0.002 | 0.003 | 0.003 | 0.003 |
| 16.25 | 0.001 | 0.002 | 0.002 | 0.003 | 0.003 | 0.003 |
| 16.75 | 0.001 | 0.002 | 0.002 | 0.002 | 0.002 | 0.003 |
| 17.25 | 0.001 | 0.002 | 0.002 | 0.002 | 0.002 | 0.002 |
| 17.75 | 0.001 | 0.001 | 0.001 | 0.002 | 0.002 | 0.002 |
| 18.25 | 0.001 | 0.001 | 0.001 | 0.002 | 0.002 | 0.002 |
| 18.75 | 0.001 | 0.001 | 0.001 | 0.001 | 0.001 | 0.002 |
| 19.25 | 0.001 | 0.001 | 0.001 | 0.001 | 0.001 | 0.001 |
| 19.75 | 0.001 | 0.001 | 0.001 | 0.001 | 0.001 | 0.001 |
| 20.25 | 0.000 | 0.001 | 0.001 | 0.001 | 0.001 | 0.001 |
| 20.75 | 0.000 | 0.001 | 0.001 | 0.001 | 0.001 | 0.001 |
| 21.25 | 0.000 | 0.001 | 0.001 | 0.001 | 0.001 | 0.001 |
| 21.75 | 0.001 | 0.001 | 0.001 | 0.001 | 0.001 | 0.001 |
| 22.25 | 0.000 | 0.001 | 0.001 | 0.001 | 0.001 | 0.001 |
| 22.75 | 0.001 | 0.001 | 0.001 | 0.001 | 0.001 | 0.001 |
| 23.25 | 0.001 | 0.001 | 0.000 | 0.000 | 0.000 | 0.001 |

The spectrum of Mn in 1/THz, smoothed by a Gaussian of σ = 0.30 THz, up to 32.8 THz and without the empty rows:

| THz | Harmonic | 300 K | 700 K | 1075 K | 1450 K | 1850 K |
| --- | --- | --- | --- | --- | --- | --- |
| 0.25 | 0.005 | 0.000 | 0.000 | 0.000 | 0.000 | 0.001 |
| 0.75 | 0.001 | 0.000 | 0.001 | 0.001 | 0.002 | 0.003 |
| 1.25 | 0.003 | 0.003 | 0.004 | 0.006 | 0.007 | 0.010 |
| 1.75 | 0.007 | 0.010 | 0.010 | 0.013 | 0.020 | 0.025 |
| 2.25 | 0.020 | 0.024 | 0.023 | 0.032 | 0.046 | 0.056 |
| 2.75 | 0.042 | 0.043 | 0.043 | 0.056 | 0.071 | 0.082 |
| 3.25 | 0.051 | 0.057 | 0.069 | 0.085 | 0.108 | 0.128 |
| 3.75 | 0.092 | 0.098 | 0.123 | 0.138 | 0.162 | 0.174 |
| 4.25 | 0.133 | 0.134 | 0.159 | 0.176 | 0.202 | 0.217 |
| 4.75 | 0.170 | 0.190 | 0.208 | 0.235 | 0.245 | 0.248 |
| 5.25 | 0.228 | 0.269 | 0.274 | 0.277 | 0.259 | 0.236 |
| 5.75 | 0.297 | 0.300 | 0.281 | 0.241 | 0.208 | 0.179 |
| 6.25 | 0.259 | 0.236 | 0.209 | 0.168 | 0.138 | 0.121 |
| 6.75 | 0.156 | 0.139 | 0.126 | 0.104 | 0.088 | 0.085 |
| 7.25 | 0.100 | 0.084 | 0.073 | 0.067 | 0.062 | 0.060 |
| 7.75 | 0.055 | 0.050 | 0.048 | 0.051 | 0.050 | 0.045 |
| 8.25 | 0.043 | 0.041 | 0.044 | 0.043 | 0.040 | 0.038 |
| 8.75 | 0.042 | 0.039 | 0.036 | 0.034 | 0.033 | 0.032 |
| 9.25 | 0.029 | 0.030 | 0.029 | 0.029 | 0.028 | 0.028 |
| 9.75 | 0.029 | 0.030 | 0.026 | 0.025 | 0.025 | 0.025 |
| 10.25 | 0.029 | 0.028 | 0.022 | 0.021 | 0.020 | 0.021 |
| 10.75 | 0.021 | 0.020 | 0.017 | 0.018 | 0.017 | 0.019 |
| 11.25 | 0.018 | 0.017 | 0.015 | 0.015 | 0.015 | 0.016 |
| 11.75 | 0.014 | 0.013 | 0.013 | 0.014 | 0.014 | 0.014 |
| 12.25 | 0.009 | 0.010 | 0.012 | 0.014 | 0.013 | 0.013 |
| 12.75 | 0.011 | 0.012 | 0.012 | 0.013 | 0.012 | 0.012 |
| 13.25 | 0.014 | 0.012 | 0.010 | 0.010 | 0.011 | 0.011 |
| 13.75 | 0.010 | 0.008 | 0.008 | 0.009 | 0.009 | 0.010 |
| 14.25 | 0.006 | 0.007 | 0.008 | 0.009 | 0.008 | 0.009 |
| 14.75 | 0.006 | 0.008 | 0.008 | 0.009 | 0.008 | 0.008 |
| 15.25 | 0.009 | 0.008 | 0.008 | 0.009 | 0.008 | 0.007 |
| 15.75 | 0.007 | 0.007 | 0.008 | 0.009 | 0.008 | 0.007 |
| 16.25 | 0.005 | 0.007 | 0.010 | 0.009 | 0.007 | 0.006 |
| 16.75 | 0.009 | 0.011 | 0.011 | 0.008 | 0.006 | 0.006 |
| 17.25 | 0.016 | 0.012 | 0.008 | 0.006 | 0.005 | 0.005 |
| 17.75 | 0.010 | 0.008 | 0.006 | 0.005 | 0.004 | 0.004 |
| 18.25 | 0.008 | 0.006 | 0.005 | 0.005 | 0.004 | 0.004 |
| 18.75 | 0.006 | 0.004 | 0.004 | 0.004 | 0.003 | 0.004 |
| 19.25 | 0.002 | 0.003 | 0.004 | 0.004 | 0.003 | 0.004 |
| 19.75 | 0.002 | 0.004 | 0.003 | 0.003 | 0.003 | 0.003 |
| 20.25 | 0.005 | 0.003 | 0.003 | 0.003 | 0.003 | 0.003 |
| 20.75 | 0.003 | 0.002 | 0.002 | 0.003 | 0.003 | 0.003 |
| 21.25 | 0.001 | 0.002 | 0.003 | 0.003 | 0.003 | 0.003 |
| 21.75 | 0.002 | 0.003 | 0.003 | 0.003 | 0.002 | 0.002 |
| 22.25 | 0.006 | 0.003 | 0.002 | 0.002 | 0.002 | 0.002 |
| 22.75 | 0.002 | 0.002 | 0.002 | 0.002 | 0.002 | 0.002 |
| 23.25 | 0.001 | 0.001 | 0.002 | 0.001 | 0.001 | 0.001 |
| 23.75 | 0.001 | 0.001 | 0.001 | 0.001 | 0.001 | 0.001 |
| 24.25 | 0.000 | 0.000 | 0.001 | 0.001 | 0.001 | 0.001 |
| 24.75 | 0.000 | 0.000 | 0.000 | 0.001 | 0.001 | 0.001 |
| 25.25 | 0.000 | 0.000 | 0.000 | 0.001 | 0.001 | 0.001 |
| 25.75 | 0.000 | 0.000 | 0.000 | 0.000 | 0.001 | 0.001 |
| 26.25 | 0.000 | 0.000 | 0.000 | 0.000 | 0.000 | 0.001 |

The spectrum of Fe in 1/THz, smoothed by a Gaussian of σ = 0.30 THz, up to 32.8 THz and without the empty rows:

| THz | Harmonic | 300 K | 700 K | 1075 K | 1450 K | 1850 K |
| --- | --- | --- | --- | --- | --- | --- |
| 0.25 | 0.005 | 0.000 | 0.001 | 0.001 | 0.001 | 0.002 |
| 0.75 | 0.001 | 0.001 | 0.004 | 0.005 | 0.006 | 0.007 |
| 1.25 | 0.004 | 0.006 | 0.011 | 0.015 | 0.017 | 0.021 |
| 1.75 | 0.012 | 0.019 | 0.026 | 0.033 | 0.041 | 0.045 |
| 2.25 | 0.038 | 0.045 | 0.051 | 0.058 | 0.067 | 0.071 |
| 2.75 | 0.075 | 0.075 | 0.067 | 0.070 | 0.079 | 0.080 |
| 3.25 | 0.083 | 0.080 | 0.079 | 0.085 | 0.095 | 0.103 |
| 3.75 | 0.098 | 0.098 | 0.108 | 0.116 | 0.121 | 0.133 |
| 4.25 | 0.116 | 0.117 | 0.130 | 0.131 | 0.139 | 0.149 |
| 4.75 | 0.133 | 0.139 | 0.144 | 0.147 | 0.149 | 0.152 |
| 5.25 | 0.160 | 0.166 | 0.155 | 0.156 | 0.153 | 0.145 |
| 5.75 | 0.160 | 0.155 | 0.144 | 0.146 | 0.138 | 0.128 |
| 6.25 | 0.134 | 0.137 | 0.130 | 0.130 | 0.116 | 0.112 |
| 6.75 | 0.108 | 0.108 | 0.113 | 0.108 | 0.097 | 0.099 |
| 7.25 | 0.092 | 0.081 | 0.088 | 0.090 | 0.087 | 0.086 |
| 7.75 | 0.069 | 0.064 | 0.075 | 0.082 | 0.080 | 0.077 |
| 8.25 | 0.073 | 0.072 | 0.076 | 0.074 | 0.070 | 0.067 |
| 8.75 | 0.080 | 0.075 | 0.067 | 0.062 | 0.063 | 0.060 |
| 9.25 | 0.055 | 0.058 | 0.056 | 0.054 | 0.059 | 0.055 |
| 9.75 | 0.057 | 0.058 | 0.055 | 0.056 | 0.054 | 0.048 |
| 10.25 | 0.061 | 0.063 | 0.055 | 0.048 | 0.045 | 0.041 |
| 10.75 | 0.052 | 0.052 | 0.045 | 0.039 | 0.036 | 0.035 |
| 11.25 | 0.043 | 0.039 | 0.036 | 0.033 | 0.031 | 0.030 |
| 11.75 | 0.034 | 0.030 | 0.031 | 0.029 | 0.027 | 0.027 |
| 12.25 | 0.026 | 0.028 | 0.029 | 0.027 | 0.025 | 0.023 |
| 12.75 | 0.029 | 0.028 | 0.028 | 0.025 | 0.023 | 0.021 |
| 13.25 | 0.029 | 0.029 | 0.025 | 0.023 | 0.020 | 0.019 |
| 13.75 | 0.022 | 0.026 | 0.021 | 0.019 | 0.018 | 0.017 |
| 14.25 | 0.018 | 0.019 | 0.017 | 0.016 | 0.016 | 0.016 |
| 14.75 | 0.018 | 0.016 | 0.015 | 0.014 | 0.015 | 0.014 |
| 15.25 | 0.017 | 0.013 | 0.013 | 0.012 | 0.013 | 0.013 |
| 15.75 | 0.011 | 0.011 | 0.012 | 0.012 | 0.011 | 0.011 |
| 16.25 | 0.009 | 0.012 | 0.013 | 0.012 | 0.010 | 0.010 |
| 16.75 | 0.013 | 0.013 | 0.013 | 0.010 | 0.009 | 0.009 |
| 17.25 | 0.013 | 0.012 | 0.010 | 0.008 | 0.008 | 0.008 |
| 17.75 | 0.011 | 0.010 | 0.008 | 0.007 | 0.007 | 0.007 |
| 18.25 | 0.007 | 0.006 | 0.007 | 0.007 | 0.007 | 0.007 |
| 18.75 | 0.004 | 0.005 | 0.006 | 0.006 | 0.006 | 0.006 |
| 19.25 | 0.005 | 0.005 | 0.005 | 0.005 | 0.005 | 0.005 |
| 19.75 | 0.005 | 0.005 | 0.005 | 0.004 | 0.004 | 0.004 |
| 20.25 | 0.004 | 0.004 | 0.004 | 0.004 | 0.004 | 0.004 |
| 20.75 | 0.003 | 0.003 | 0.003 | 0.003 | 0.003 | 0.004 |
| 21.25 | 0.001 | 0.002 | 0.003 | 0.003 | 0.003 | 0.003 |
| 21.75 | 0.002 | 0.002 | 0.002 | 0.002 | 0.003 | 0.003 |
| 22.25 | 0.002 | 0.002 | 0.002 | 0.002 | 0.002 | 0.002 |
| 22.75 | 0.001 | 0.002 | 0.002 | 0.002 | 0.002 | 0.002 |
| 23.25 | 0.001 | 0.001 | 0.001 | 0.001 | 0.002 | 0.002 |
| 23.75 | 0.001 | 0.001 | 0.001 | 0.001 | 0.001 | 0.002 |
| 24.25 | 0.000 | 0.000 | 0.001 | 0.001 | 0.001 | 0.001 |
| 24.75 | 0.000 | 0.000 | 0.001 | 0.001 | 0.001 | 0.001 |
| 25.25 | 0.000 | 0.000 | 0.001 | 0.001 | 0.001 | 0.001 |
| 25.75 | 0.000 | 0.000 | 0.001 | 0.001 | 0.001 | 0.001 |
| 26.25 | 0.000 | 0.000 | 0.000 | 0.001 | 0.001 | 0.001 |
| 26.75 | 0.000 | 0.000 | 0.000 | 0.001 | 0.001 | 0.001 |
| 27.25 | 0.000 | 0.000 | 0.000 | 0.000 | 0.001 | 0.001 |
| 27.75 | 0.000 | 0.000 | 0.000 | 0.000 | 0.001 | 0.001 |
| 28.25 | 0.000 | 0.000 | 0.000 | 0.000 | 0.000 | 0.001 |

The spectrum of Hg in 1/THz, smoothed by a Gaussian of σ = 0.30 THz, up to 32.8 THz and without the empty rows:

| THz | Harmonic | 300 K | 700 K | 1075 K | 1450 K | 1850 K |
| --- | --- | --- | --- | --- | --- | --- |
| 0.25 | 0.020 | 0.008 | 0.017 | 0.025 | 0.040 | 0.064 |
| 0.75 | 0.075 | 0.136 | 0.228 | 0.248 | 0.288 | 0.386 |
| 1.25 | 0.629 | 0.666 | 0.762 | 0.720 | 0.682 | 0.706 |
| 1.75 | 0.837 | 0.745 | 0.607 | 0.575 | 0.535 | 0.468 |
| 2.25 | 0.221 | 0.218 | 0.177 | 0.187 | 0.196 | 0.161 |
| 2.75 | 0.068 | 0.072 | 0.069 | 0.090 | 0.097 | 0.077 |
| 3.25 | 0.045 | 0.053 | 0.045 | 0.053 | 0.057 | 0.044 |
| 3.75 | 0.028 | 0.034 | 0.031 | 0.033 | 0.034 | 0.027 |
| 4.25 | 0.017 | 0.019 | 0.019 | 0.021 | 0.020 | 0.018 |
| 4.75 | 0.012 | 0.014 | 0.013 | 0.014 | 0.014 | 0.012 |
| 5.25 | 0.011 | 0.012 | 0.010 | 0.009 | 0.009 | 0.008 |
| 5.75 | 0.007 | 0.007 | 0.006 | 0.005 | 0.006 | 0.006 |
| 6.25 | 0.003 | 0.004 | 0.003 | 0.004 | 0.004 | 0.004 |
| 6.75 | 0.002 | 0.003 | 0.003 | 0.003 | 0.003 | 0.003 |
| 7.25 | 0.002 | 0.002 | 0.002 | 0.002 | 0.003 | 0.002 |
| 7.75 | 0.001 | 0.001 | 0.001 | 0.002 | 0.002 | 0.002 |
| 8.25 | 0.001 | 0.001 | 0.001 | 0.001 | 0.001 | 0.001 |
| 8.75 | 0.000 | 0.001 | 0.001 | 0.001 | 0.001 | 0.001 |
| 9.25 | 0.000 | 0.001 | 0.001 | 0.001 | 0.001 | 0.001 |
| 9.75 | 0.000 | 0.000 | 0.000 | 0.001 | 0.001 | 0.001 |
| 10.25 | 0.000 | 0.000 | 0.000 | 0.001 | 0.001 | 0.001 |
| 10.75 | 0.000 | 0.000 | 0.000 | 0.000 | 0.001 | 0.001 |

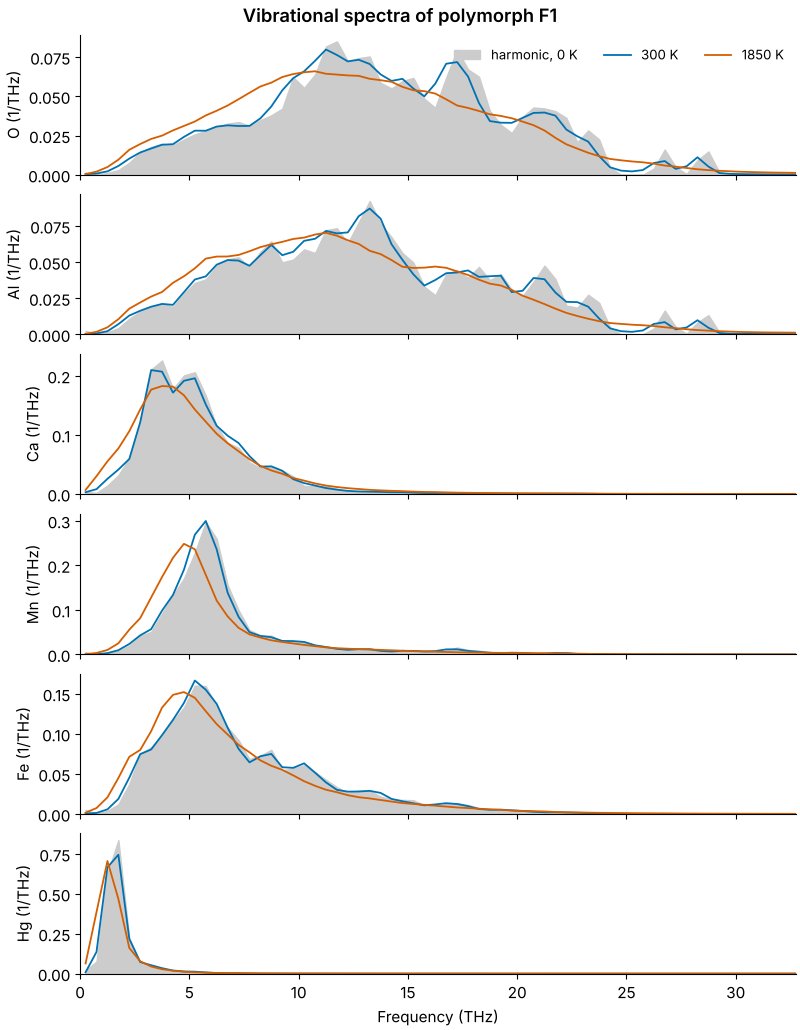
Each element's vibrational spectrum in polymorph F1, from its velocities at 300 and 1850 K, over the harmonic spectrum of the same box at 0 K (grey). Each curve has an area of 1.

Each element's mean frequency is the first moment of its spectrum before smoothing, from 0.2 THz to a quarter above the highest harmonic mode. Broad tails count in it, so it can rise while the peaks fall. The table has it in THz, with the error from the scatter between parts of the run, and its change from the harmonic one.

| Element | Harmonic | 300 K | 700 K | 1075 K | 1450 K | 1850 K |
| --- | --- | --- | --- | --- | --- | --- |
| O | 14.08 | 13.85 ± 0.05 (−1.6%) | 13.79 ± 0.02 (−2.1%) | 13.53 ± 0.04 (−3.9%) | 13.28 ± 0.02 (−5.7%) | 13.10 ± 0.01 (−7.0%) |
| Al | 13.23 | 13.03 ± 0.10 (−1.5%) | 12.89 ± 0.06 (−2.6%) | 12.68 ± 0.06 (−4.2%) | 12.51 ± 0.04 (−5.4%) | 12.34 ± 0.06 (−6.7%) |
| Ca | 5.29 | 5.34 ± 0.05 (+0.9%) | 5.31 ± 0.04 (+0.3%) | 5.31 ± 0.04 (+0.4%) | 5.29 ± 0.05 (−0.0%) | 5.27 ± 0.04 (−0.5%) |
| Mn | 6.71 | 6.62 ± 0.03 (−1.3%) | 6.50 ± 0.04 (−3.2%) | 6.39 ± 0.05 (−4.9%) | 6.16 ± 0.03 (−8.3%) | 6.05 ± 0.03 (−9.9%) |
| Fe | 7.45 | 7.45 ± 0.04 (+0.1%) | 7.36 ± 0.06 (−1.2%) | 7.18 ± 0.04 (−3.6%) | 7.05 ± 0.02 (−5.3%) | 6.96 ± 0.04 (−6.5%) |
| Hg | 1.79 | 1.80 ± 0.03 (+1.0%) | 1.70 ± 0.02 (−4.9%) | 1.73 ± 0.05 (−3.4%) | 1.72 ± 0.03 (−3.7%) | 1.60 ± 0.03 (−10.3%) |

In the heating the potential warned, for 87% of the configurations, that its answers are less reliable.

In the runs beside the melt the potential warned, for 52% of the configurations, that its answers are less reliable.

In the runs at fixed temperatures the potential warned, for 100% of the configurations, that its answers are less reliable.

## Surface energies, cleavage and equilibrium shape of Ca₂Mn₂Al₆Fe₅HgO₂₀, polymorph F1

### Set-up

The slabs are cut from F1-2, the ordering of polymorph F1 that stands for the most weight at 300 K, 95%. Some spins start up and the others down, as in the lowest order that fits the crystal's cell. No other order or filling of the orbitals was tried in the slabs. U is 2.9 eV on Mn and 2.9 eV on Fe, as calculated for this crystal. The crystal's cell and atoms were relaxed without U, and are kept. Miller indices refer to the conventional P1 cell with a = 5.789, b = 5.832 and c = 14.300 Å, α = 99.3°, β = 90.2° and γ = 119.3°.

A face's energy γ is what it costs to make a unit of its area, found from a slab with two faces: γ = (E_slab − N e_crystal)/2A, where the slab has N atoms and A is the area of one side. It sets which faces a crystal shows, where it cleaves, and how much small particles or thin films pay for their surface.

The many faces and cuts are ranked first in PET-OMat, an open machine-learned potential trained on PBE and PBE+U, with the D3 dispersion correction added. D3 alone treats Mn as Cu and Fe as Cu. The faces tried are the lattice's densest planes and those whose planes of atoms lie furthest apart. Each is cut between every two planes of atoms, through a plane whose atoms can be shared between the two sides, and along the path that breaks the weakest bonds, which needn't be flat. Every slab has the crystal's own composition. The lowest cuts are relaxed with their middle held, first in their own symmetry and then after a random shake of 0.1 Å.

### The ranking in PET-OMat

| Face | Spacing of lattice planes (Å) | Widest empty space between planes of atoms (Å) | Faces of its kind, with their opposites |
| --- | --- | --- | --- |
| (001) | 14.05 | 1.49 | 2 |
| (100) | 5.02 | 0.50 | 2 |
| (0 1 −1) | 5.01 | 0.40 | 2 |
| (010) | 5.00 | 0.83 | 2 |
| (1 −1 0) | 4.99 | 0.51 | 2 |
| (1 0 −1) | 4.88 | 0.73 | 2 |
| (1 −1 1) | 4.85 | 0.65 | 2 |
| (101) | 4.59 | 0.38 | 2 |
| (−1 1 1) | 4.58 | 0.38 | 2 |
| (0 1 −2) | 4.48 | 0.68 | 2 |
| (2 −1 0) | 2.89 | 1.04 | 2 |
| (1 −1 2) | 4.26 | 0.72 | 2 |

For the cuts that were relaxed the program returned the following, with energies in J/m². Each relaxation has at most 90 steps, and a shake is kept only if it gains over 0.02 J/m² and 4%. A result is rejected if an atom moves over 3 Å, atoms come too close, the slab swells by 2.4 Å or its surface energy falls below −0.03 J/m², which may also drop a real reconstruction. Broken bonds are counted for one surface cell, whose area is given. A bond's cutoff is put in the widest gap among that pair's distances in the crystal, between 1.15 and 1.4 times the shortest, which gives 2.19 Å for Al–O, 2.99 Å for Ca–O, 2.41 Å for Fe–O, 3.23 Å for Hg–O and 2.53 Å for Mn–O.

| Face | Atoms | Area (Å²) | Like sides | Broken bonds | Largest move (Å) | As cut | Relaxed | Shaken |
| --- | --- | --- | --- | --- | --- | --- | --- | --- |
| (001) | 36 | 29.4 | no | 1 Al–O, 2 Ca–O, 1 Hg–O | 1.77 | 1.626 | 0.959 | 0.959 |
| (001) | 72 | 58.9 | no | 4 Hg–O, 2 Al–O, 4 Ca–O | 1.76 | 1.651 | 1.044 | 1.040 |
| (001) | 72 | 58.9 | no | 4 Hg–O, 2 Al–O, 4 Ca–O | 1.75 | 1.652 | 1.045 | 1.041 |
| (001) | 72 | 58.9 | no | 4 Hg–O, 2 Al–O, 4 Ca–O | 1.76 | 1.659 | 1.046 | 1.043 |
| (010) | 72 | 82.8 | no | 5 Ca–O, 2 Al–O, 4 Fe–O, 2 Mn–O, 1 Hg–O | 0.60 | 1.428 | 1.091 | 1.091 |
| (1 −1 1) | 72 | 85.3 | no | 5 Fe–O, 2 Mn–O, 2 Al–O, 4 Ca–O, 1 Hg–O | 0.77 | 1.495 | 1.127 | 1.118 |
| (1 0 −1) | 144 | 169.5 | no | 6 Ca–O, 9 Fe–O, 3 Hg–O, 5 Al–O, 4 Mn–O | 1.47 | 1.502 | 1.155 | 1.155 |
| (1 0 −1) | 72 | 84.7 | no | 3 Ca–O, 5 Fe–O, 1 Hg–O, 2 Al–O, 2 Mn–O | 1.27 | 1.507 | 1.157 | 1.157 |
| (010) | 144 | 165.6 | no | 10 Ca–O, 4 Al–O, 8 Fe–O, 4 Mn–O, 2 Hg–O | 0.88 | 1.634 | 1.208 | 1.208 |
| (010) | 144 | 165.6 | no | 12 Ca–O, 4 Al–O, 8 Fe–O, 4 Mn–O, 2 Hg–O | 0.74 | 1.649 | 1.229 | 1.228 |
| (010) | 144 | 165.6 | no | 10 Ca–O, 4 Al–O, 8 Fe–O, 4 Mn–O, 2 Hg–O | 1.04 | 1.653 | 1.240 | 1.240 |
| (1 −1 2) | 108 | 97.1 | no | 5 Fe–O, 4 Ca–O, 2 Hg–O, 3 Al–O, 2 Mn–O | 0.74 | 1.609 | 1.245 | 1.245 |
| (1 −1 1) | 72 | 85.3 | no | 3 Hg–O, 3 Al–O, 4 Ca–O, 4 Fe–O, 2 Mn–O | 0.92 | 1.678 | 1.258 | 1.258 |
| (1 −1 1) | 144 | 170.6 | no | 6 Al–O, 8 Ca–O, 8 Fe–O, 4 Mn–O, 2 Hg–O | 1.56 | 1.701 | 1.258 | 1.258 |
| (1 −1 1) | 72 | 85.3 | no | 3 Al–O, 4 Ca–O, 4 Fe–O, 2 Mn–O, 1 Hg–O | 1.56 | 1.701 | 1.258 | 1.257 |
| (001) | 36 | 29.4 | no | 3 Ca–O, 1 Al–O, 3 Hg–O | 1.48 | 1.770 | 1.266 | rejected |
| (100) | 72 | 82.3 | no | 2 Mn–O, 3 Al–O, 5 Fe–O, 2 Ca–O, 1 Hg–O | 1.36 | 1.848 | 1.389 | 1.389 |
| (1 −1 0) | 72 | 82.8 | no | 3 Ca–O, 3 Al–O, 5 Fe–O, 1 Hg–O, 2 Mn–O | 0.87 | 1.835 | 1.389 | 1.389 |
| (1 −1 2) | 108 | 97.1 | no | 5 Fe–O, 5 Al–O, 1 Hg–O, 2 Mn–O, 3 Ca–O | 1.93 | 1.961 | 1.398 | 1.398 |
| (2 −1 0) | 144 | 142.9 | no | 10 Fe–O, 4 Al–O, 7 Ca–O, 2 Hg–O, 4 Mn–O | 1.40 | 2.075 | 1.402 | 1.402 |
| (1 −1 2) | 108 | 97.1 | no | 2 Mn–O, 3 Al–O, 4 Ca–O, 9 Fe–O, 1 Hg–O | 1.01 | 2.106 | 1.415 | 1.415 |
| (1 −1 2) | 108 | 97.1 | no | 2 Mn–O, 3 Hg–O, 6 Al–O, 2 Ca–O, 4 Fe–O | 1.24 | 1.984 | 1.427 | 1.428 |
| (100) | 72 | 82.3 | no | 2 Mn–O, 2 Al–O, 7 Fe–O, 3 Ca–O, 1 Hg–O | 1.55 | 1.931 | 1.435 | 1.435 |
| (010) | 72 | 82.8 | no | 2 Al–O, 4 Fe–O, 7 Ca–O, 2 Mn–O, 1 Hg–O | 0.50 | 1.914 | 1.481 | 1.481 |
| (100) | 72 | 82.3 | no | 2 Mn–O, 3 Al–O, 5 Fe–O, 4 Ca–O, 1 Hg–O | 2.65 | 2.493 | 1.495 (cut to 40 steps, as more were rejected) | rejected |
| (1 −1 0) | 72 | 82.8 | no | 4 Ca–O, 7 Fe–O, 2 Al–O, 1 Hg–O, 2 Mn–O | 1.38 | 2.000 | 1.497 | 1.497 |
| (2 −1 0) | 144 | 142.9 | no | 7 Al–O, 6 Ca–O, 9 Fe–O, 3 Mn–O, 3 Hg–O | 1.33 | 2.171 | 1.502 | 1.502 |
| (0 1 −1) | 72 | 82.5 | no | 6 Fe–O, 2 Mn–O, 2 Hg–O, 1 Al–O, 4 Ca–O | 1.02 | 2.158 | 1.539 | 1.539 |
| (0 1 −1) | 72 | 82.5 | no | 2 Mn–O, 2 Hg–O, 6 Fe–O, 1 Al–O, 4 Ca–O | 0.95 | 2.127 | 1.548 | 1.548 |
| (0 1 −1) | 144 | 165.1 | no | 6 Ca–O, 12 Fe–O, 4 Al–O, 4 Mn–O, 4 Hg–O | 1.24 | 2.172 | 1.583 | 1.583 |
| (0 1 −1) | 72 | 82.5 | no | 3 Ca–O, 6 Fe–O, 2 Al–O, 2 Mn–O, 2 Hg–O | 1.24 | 2.172 | 1.583 | 1.583 |
| (0 1 −1) | 144 | 165.1 | no | 6 Ca–O, 12 Fe–O, 4 Al–O, 4 Mn–O, 4 Hg–O | 1.24 | 2.195 | 1.585 | 1.585 |
| (2 −1 0) | 144 | 142.9 | no | 9 Al–O, 5 Ca–O, 9 Fe–O, 2 Mn–O, 3 Hg–O | 1.72 | 2.322 | 1.636 (cut to 40 steps, as more were rejected) | 1.611 |
| (0 1 −2) | 108 | 92.2 | no | 2 Hg–O, 7 Fe–O, 3 Ca–O, 2 Al–O, 2 Mn–O | 1.62 | 2.249 | 1.651 | 1.651 |
| (1 −1 0) | 72 | 82.8 | no | 5 Al–O, 2 Mn–O, 3 Fe–O, 3 Ca–O, 2 Hg–O | 1.45 | 2.338 | 1.676 | 1.676 |
| (0 1 −2) | 108 | 92.2 | no | 7 Fe–O, 3 Ca–O, 2 Hg–O, 2 Al–O, 2 Mn–O | 1.57 | 2.280 | 1.684 | 1.684 |
| (1 −1 0) | 144 | 165.6 | no | 10 Al–O, 4 Mn–O, 6 Fe–O, 6 Ca–O, 4 Hg–O | 1.48 | 2.357 | 1.698 | 1.698 |
| (100) | 72 | 82.3 | no | 5 Al–O, 3 Fe–O, 4 Ca–O, 1 Hg–O, 2 Mn–O | 1.58 | 2.492 | 1.700 | 1.700 |
| (100) | 144 | 164.6 | no | 10 Al–O, 6 Fe–O, 8 Ca–O, 2 Hg–O, 4 Mn–O | 1.52 | 2.504 | 1.733 | 1.733 |
| (1 −1 0) | 144 | 165.6 | no | 10 Al–O, 4 Mn–O, 6 Fe–O, 6 Ca–O, 4 Hg–O | 1.47 | 2.361 | 1.733 | 1.733 |
| (−1 1 1) | 72 | 90.4 | no | 5 Al–O, 2 Hg–O, 4 Fe–O, 2 Mn–O, 2 Ca–O | 1.42 | 2.300 | 1.761 | 1.761 |
| (101) | 72 | 90.0 | no | 4 Fe–O, 1 Ca–O, 2 Hg–O, 5 Al–O, 2 Mn–O | 1.25 | 2.295 | 1.763 | 1.763 |
| (0 1 −2) | 108 | 92.2 | no | 8 Fe–O, 3 Ca–O, 2 Hg–O, 2 Al–O, 2 Mn–O | 1.78 | 2.551 | 1.830 | 1.830 |
| (−1 1 1) | 144 | 180.8 | no | 8 Fe–O, 4 Mn–O, 10 Al–O, 4 Ca–O, 4 Hg–O | 1.17 | 2.349 | 1.839 | 1.839 |
| (101) | 72 | 90.0 | no | 2 Hg–O, 4 Fe–O, 5 Al–O, 1 Ca–O, 2 Mn–O | 1.19 | 2.343 | 1.839 | 1.839 |
| (101) | 144 | 180.0 | no | 4 Hg–O, 8 Fe–O, 10 Al–O, 2 Ca–O, 4 Mn–O | 1.19 | 2.337 | 1.840 | 1.840 |
| (101) | 144 | 180.0 | no | 4 Hg–O, 8 Fe–O, 10 Al–O, 2 Ca–O, 4 Mn–O | 1.19 | 2.337 | 1.840 | 1.840 |
| (−1 1 1) | 72 | 90.4 | no | 4 Fe–O, 2 Mn–O, 5 Al–O, 2 Ca–O, 2 Hg–O | 1.17 | 2.346 | 1.841 | 1.841 |
| (101) | 72 | 90.0 | no | 4 Fe–O, 5 Al–O, 1 Ca–O, 2 Hg–O, 2 Mn–O | 1.19 | 2.330 | 1.843 | 1.843 |
| (−1 1 1) | 144 | 180.8 | no | 8 Fe–O, 4 Mn–O, 10 Al–O, 4 Ca–O, 4 Hg–O | 1.42 | 2.360 | 1.847 | 1.845 |
| (−1 1 1) | 72 | 90.4 | no | 2 Mn–O, 5 Al–O, 4 Fe–O, 2 Ca–O, 2 Hg–O | 1.48 | 2.373 | 1.862 | 1.862 |
| (0 1 −1) | 72 | 82.5 | no | 6 Fe–O, 2 Mn–O, 2 Hg–O, 2 Al–O, 7 Ca–O | 1.61 | 2.495 | 1.930 (cut to 40 steps, as more were rejected) | rejected |
| (101) | 72 | 90.0 | no | 4 Al–O, 3 Ca–O, 7 Fe–O, 2 Hg–O, 2 Mn–O | 2.98 | 2.680 | 2.050 | 2.050 |
| (−1 1 1) | 72 | 90.4 | no | 4 Ca–O, 7 Fe–O, 4 Al–O, 2 Hg–O, 2 Mn–O | 1.61 | 2.740 | 2.050 | 2.050 |
| (0 1 −2) | 108 | 92.2 | no | 2 Hg–O, 9 Fe–O, 7 Ca–O, 2 Al–O, 2 Mn–O | 1.34 | 2.843 | 2.065 (cut to 40 steps, as more were rejected) | rejected |

A face's best cut is its lowest, though a tie within 5% goes to one with like sides, and then to the one with fewest atoms. The whole ranking took 23 minutes on a machine with 16 CPU cores.

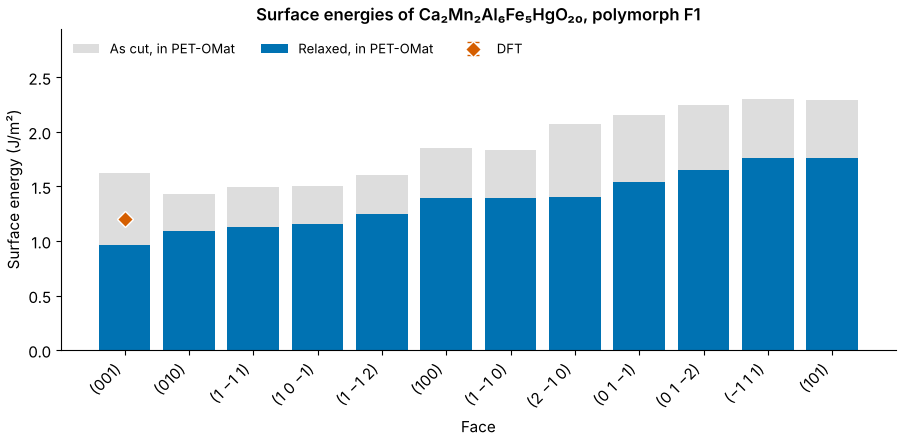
The energy of each face's best cut, before and after relaxing in PET-OMat, and in DFT for the faces that were run there, with their numerical errors where those are larger than the markers.

### The equilibrium shape

By Wulff's construction, the shape of least surface energy for its volume has each face at a distance from the centre in proportion to its γ. A face whose plane lies outside the others' doesn't appear. Where a slab's sides differ, both get their mean energy.

| Face | γ (J/m²) | Share of the area |
| --- | --- | --- |
| (001) | 0.959 | 33% |
| (010) | 1.091 | 24% |
| (1 −1 1) | 1.127 | 18% |
| (1 0 −1) | 1.157 | 19% |
| (1 −1 2) | 1.245 | 2% |
| (100) | 1.389 | 2% |
| (1 −1 0) | 1.389 | 2% |
| (2 −1 0) | 1.402 | none |
| (0 1 −1) | 1.539 | none |
| (0 1 −2) | 1.651 | none |
| (−1 1 1) | 1.761 | none |
| (101) | 1.763 | none |

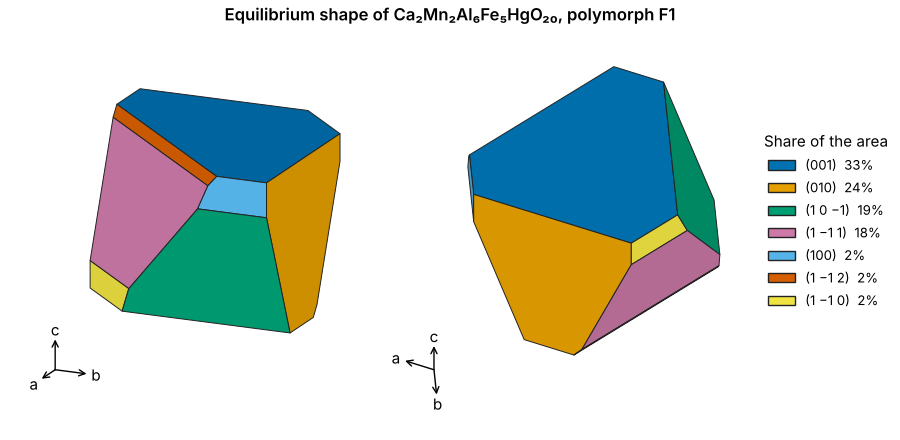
The equilibrium shape by Wulff's construction from PET-OMat's surface energies, seen from two directions. Faces that symmetry makes equal share a colour with their opposites, and the arrows are the cell's edges.

The mean over the area is Σ share × γ = 1.083 J/m², and the faces' spread about it is 10% of that. With the distances in units of γ, the shape has an area of 23.45 and a volume of 8.465, so its shape factor A/V^(2/3) is 5.65, against (36π)^(1/3) = 4.84 for a sphere. The crystal has 11.49 Å³ an atom, so a particle whose volume is that of a cube of side L has a surface energy per atom of 67.59 meV/Å² × 5.65 × 11.49 Å³/L, which is 88 meV for 5 nm, 22 meV for 20 nm and 4 meV for 100 nm.

### Slabs in DFT

The face (001) is calculated in r²SCAN+rVV10+U, in VASP with a 600 eV cutoff. Each run starts from PET-OMat's slab. After each DFT point, the next geometry is the least of PET-OMat's energy with its slope corrected to DFT's forces, within 0.2 Å.

#### The (001) face

The slab has 36 atoms in 1 repeat of the crystal, and as cut is 12.7 Å thick between its outermost atoms, with 15.0 Å of vacuum. Its surface cell is 5.789 by 5.832 Å at 119.3°, with an area of 29.43 Å², and its k-mesh is 5×5×1. The cut breaks 1 Al–O bond, 2 Ca–O bonds and 1 Hg–O bond in each surface cell. Its two sides differ, so a dipole correction is applied, and the energy is the mean of the two. The 14 atoms nearest the middle are held.

The crystal itself is calculated first, in a cell with the same surface vectors and a 5×5×2 mesh, so that errors of the mesh cancel. VASP printed:

```
  FREE ENERGIE OF THE ION-ELECTRON SYSTEM (eV)
  ---------------------------------------------------
  free  energy   TOTEN  =      -418.45837660 eV

  energy  without entropy=     -418.45837660  energy(sigma->0) =     -418.45837660

 POSITION                                       TOTAL-FORCE (eV/Angst)
 -----------------------------------------------------------------------------------
      0.08578      4.25346     12.88978        -0.041625      0.007710      0.025058
     -4.23091      6.96927     12.70794        -0.003887      0.193125      0.131123
     -2.76079      4.41257      5.70843        -0.003048      0.004971      0.045617
      0.12156      4.41664      5.91617         0.047886     -0.015493     -0.013084
      1.56297      5.49589      8.14641         0.000106     -0.104533     -0.313302
     -1.33340      6.92194     12.69508         0.002678     -0.016294     -0.024232
     -1.36229      3.33388     10.61682         0.009209     -0.182043     -0.042735
      1.15028      3.78181      3.59009        -0.015357      0.031839      0.126696
     -1.36677      1.89320      5.71169         0.025984     -0.030713      0.114586
     -0.09701      2.60571      8.14686         0.092450      0.059989     -0.305562
     -2.79803      4.25751     12.88735         0.046819      0.001567      0.029285
      0.26793      6.25282     10.55569         0.181752     -0.017218      0.017949
      1.55335      3.29374      0.92049         0.000215      0.026390      0.018733
      0.12820      1.30236      2.62933         0.288716     -0.040314     -0.094960
     -1.36720      5.27360      7.92624        -0.058774      0.072550      0.113524
     -2.93803      6.24689     10.56791        -0.219549      0.008857      0.034860
      1.53005      3.49636     10.83403        -0.005558      0.106848     -0.075454
      2.90594      1.52302      2.77332        -0.300667      0.004432     -0.048706
      1.54553      1.85065      5.70871        -0.006475     -0.008115      0.099515
      3.14605      2.62917      8.14956        -0.084366      0.052804     -0.278195
      1.44469      2.50681      2.44658         0.011549     -0.128735     -0.122632
      0.07285      2.67468     11.75440        -0.122329     -0.059042      0.051462
     -1.36099      1.86651      9.36803         0.001385      0.015248      0.426411
     -1.35362      5.22387     13.30640        -0.005932     -0.054939      0.038038
      1.53107      3.57383      5.26517        -0.037785      0.012036     -0.167632
      2.98276      2.67665     11.75110         0.118815     -0.043188      0.061763
     -1.11053      4.99117      4.00143         0.023148      0.081533     -0.274427
      4.40955      0.62616      0.74342         0.005289      0.002058     -0.049460
      1.51451      3.60311      8.81767         0.026241     -0.108711      0.221740
     -1.33979      5.23086      9.96700        -0.004746      0.116655     -0.330741
      1.54456      5.23552     11.85386         0.010437     -0.002405     -0.335170
      0.09910      6.13418      6.91305         0.188619      0.137533      0.222119
     -1.30506      1.70089      3.79633         0.006789      0.030172      0.230865
     -1.36595      3.57251      6.92507        -0.014921     -0.265157      0.226270
     -2.78664      6.11999      6.84769        -0.159082      0.110633      0.260523
     -1.36247      4.04964      1.12542        -0.003985     -0.000049     -0.019842
 -----------------------------------------------------------------------------------
    total drift:                                0.001260     -0.011449      0.051470
```

Its 36 atoms have −418.4584 eV, or −11.62384 eV each, and its largest force is 0.427 eV/Å. Those leftover forces are taken off the slab's, and the work that they do is added back to its energy, so that only the face moves the atoms.

The slab's point 1:

```
       N       E                     dE             d eps       ncg     rms          rms(c)
DAV:   1    -0.414185271989E+03   -0.41419E+03   -0.98794E+00 18440   0.707E+01    0.624E+00
DAV:   2    -0.414082664977E+03    0.10261E+00   -0.21439E+00 19128   0.280E+01    0.478E+00
DAV:   3    -0.413949094376E+03    0.13357E+00   -0.55804E-01 19248   0.174E+01    0.408E+00
DAV:   4    -0.413896054951E+03    0.53039E-01   -0.19564E-01 18408   0.912E+00    0.346E+00
DAV:   5    -0.413899882340E+03   -0.38274E-02   -0.17343E-01 18928   0.754E+00    0.293E+00
DAV:   6    -0.413891625303E+03    0.82570E-02   -0.94596E-02 18416   0.904E+00    0.196E+00
DAV:   7    -0.413879818131E+03    0.11807E-01   -0.71293E-02 17816   0.623E+00    0.119E+00
DAV:   8    -0.413882441268E+03   -0.26231E-02   -0.46366E-02 19192   0.214E+00    0.127E+00
DAV:   9    -0.413881681239E+03    0.76003E-03   -0.11572E-02 18456   0.144E+00    0.113E+00
DAV:  10    -0.413878094544E+03    0.35867E-02   -0.57726E-03 19104   0.204E+00    0.425E-01
DAV:  11    -0.413878639009E+03   -0.54447E-03   -0.70993E-03 19080   0.775E-01    0.257E-01
DAV:  12    -0.413878832049E+03   -0.19304E-03   -0.11490E-03 18176   0.449E-01    0.233E-01
DAV:  13    -0.413878853930E+03   -0.21881E-04   -0.11567E-03 18616   0.572E-01    0.956E-02
DAV:  14    -0.413878994844E+03   -0.14091E-03   -0.76138E-04 17680   0.295E-01    0.101E-01
DAV:  15    -0.413879221428E+03   -0.22658E-03   -0.33346E-04 16232   0.253E-01    0.939E-02
DAV:  16    -0.413879416600E+03   -0.19517E-03   -0.17332E-04 14248   0.247E-01    0.522E-02
DAV:  17    -0.413879649181E+03   -0.23258E-03   -0.16538E-04 13184   0.204E-01    0.574E-02
DAV:  18    -0.413879836511E+03   -0.18733E-03   -0.12960E-04 12240   0.143E-01    0.510E-02
DAV:  19    -0.413880535500E+03   -0.69899E-03   -0.81083E-04 15368   0.431E-01    0.447E-02
DAV:  20    -0.413880789385E+03   -0.25388E-03   -0.51001E-04 14680   0.266E-01    0.375E-02
DAV:  21    -0.413880993151E+03   -0.20377E-03   -0.30899E-04 14344   0.233E-01    0.320E-02
DAV:  22    -0.413881186470E+03   -0.19332E-03   -0.58467E-04 15056   0.365E-01    0.280E-02
DAV:  23    -0.413881202315E+03   -0.15845E-04   -0.34402E-04 14512   0.220E-01    0.254E-02
DAV:  24    -0.413881242218E+03   -0.39904E-04   -0.18614E-04 13288   0.195E-01    0.217E-02
DAV:  25    -0.413881279076E+03   -0.36858E-04   -0.22548E-04 13064   0.217E-01    0.210E-02
DAV:  26    -0.413881284184E+03   -0.51077E-05   -0.17560E-04 13656   0.138E-01    0.207E-02
DAV:  27    -0.413881298087E+03   -0.13903E-04   -0.10337E-04 13416   0.705E-02    0.154E-02
DAV:  28    -0.413881368442E+03   -0.70355E-04   -0.24548E-05 10272   0.541E-02    0.126E-02
DAV:  29    -0.413881490072E+03   -0.12163E-03   -0.51541E-05  9928   0.109E-01    0.993E-03
DAV:  30    -0.413881509811E+03   -0.19739E-04   -0.60348E-05 11856   0.510E-02    0.678E-03
DAV:  31    -0.413881559238E+03   -0.49427E-04   -0.16493E-05  9560   0.442E-02    0.692E-03
DAV:  32    -0.413881652045E+03   -0.92807E-04   -0.13253E-05  8520   0.421E-02    0.538E-03
DAV:  33    -0.413881722760E+03   -0.70715E-04   -0.21537E-05  9600   0.547E-02    0.446E-03
DAV:  34    -0.413881758572E+03   -0.35812E-04   -0.35190E-05  9568   0.482E-02    0.341E-03
DAV:  35    -0.413881756888E+03    0.16838E-05   -0.17709E-05  9648   0.413E-02
   1 F= -.41388176E+03 E0= -.41388065E+03  d E =-.221614E-02  mag=    -5.7317

  FREE ENERGIE OF THE ION-ELECTRON SYSTEM (eV)
  ---------------------------------------------------
  free  energy   TOTEN  =      -413.88175689 eV

  energy  without entropy=     -413.87954075  energy(sigma->0) =     -413.88064882

 dipolmoment           0.000000      0.000000      0.435976 electrons x Angstroem

 POSITION                                       TOTAL-FORCE (eV/Angst)
 -----------------------------------------------------------------------------------
      0.75038      0.32563      8.13049        -0.295670      0.229174     -0.123888
      3.36979      1.59699      8.10305         0.160168     -0.330519     -0.068562
      1.20389      3.37154      8.60026         0.107519      0.201185     -0.197402
      2.97395      4.37721     10.82335        -0.108413     -0.146931     -0.342005
      1.57588      1.86074     10.61223         0.036851      0.067977     -0.520163
      4.45988      1.92871     10.78571         0.001897      0.086478      0.461059
      0.01444      4.45462     10.82715         0.145489     -0.132307     -0.332270
      1.49113      0.18964     12.98966         0.140773      0.264197     -0.438982
      4.42130      0.41192     13.20983        -0.154088     -0.296837     -0.786711
     -0.09701      2.60571     13.21028         0.420505      0.214989     -0.792645
      3.14605      2.62917     13.21298        -0.321401     -0.027309     -0.625087
      3.12625      1.16885     15.61911         0.243738     -0.124830     -0.434955
     -0.07971      1.16292     15.63133        -0.294264     -0.047156     -0.335545
     -1.36229      3.33388     15.68024         0.017793     -0.133528     -0.354332
      1.53005      3.49636     15.89745        -0.060781      0.167855     -0.078628
      1.53287      1.77786     17.71852         0.000786      0.050715      0.040637
      4.40780      1.87526     17.77727         0.025075      0.170297      0.095665
      2.99239      4.23133     17.98355         0.012129     -0.035136     -0.015686
      0.07508      4.23018     17.99923         0.040151      0.026770     -0.062880
      1.43342      0.73275     20.16904        -0.011622      0.198042     -0.340060
      1.74421      1.61450      8.72946        -0.025546      0.041775      0.357305
      1.46994      3.63916     10.40412         0.047297      0.055161      0.308004
      4.42765      1.86651     14.43145        -0.006580     -0.113477      1.406168
      2.98813      2.66095     16.80784         0.154468     -0.067396      0.145606
      0.06664      2.65904     16.83840        -0.160509     -0.093769      0.119338
      1.49464      0.12071     18.54558         0.027262     -0.074665     -0.049154
     -1.31526      3.41834      8.97972        -0.015883     -0.022302      0.414875
      1.67375      2.90826     19.67350         0.007834     -0.028404     -0.028885
      1.51451      3.60311     13.88109         0.079219     -0.092468      0.902452
      1.51853      0.14689     15.03042        -0.029773      0.179508      0.278325
      4.62838      0.17117      7.98112         0.022473     -0.042029      0.449407
      0.07168      1.03603     11.91111        -0.802333      0.132531      0.180709
      2.95742      1.05022     11.97647         0.827693      0.306348      0.051226
     -1.36595      3.57251     11.98849        -0.195093     -0.580312      0.909140
      4.39195      0.14081     16.98185         0.010105      0.035588     -0.192248
      4.62463      1.69127     20.61356        -0.047267     -0.039214      0.000171
 -----------------------------------------------------------------------------------
    total drift:                               -0.000606     -0.008086     -0.010860
```

The slab's point 2, which is its lowest:

```
       N       E                     dE             d eps       ncg     rms          rms(c)
DAV:   1    -0.349115199587E+03   -0.34912E+03   -0.12036E+03 14680   0.497E+02    0.675E+01
DAV:   2    -0.409722211889E+03   -0.60607E+02   -0.63540E+02 19208   0.153E+02    0.238E+01
DAV:   3    -0.413047928326E+03   -0.33257E+01   -0.84921E+01 19288   0.104E+02    0.144E+01
DAV:   4    -0.413890275585E+03   -0.84235E+00   -0.99884E+00 19216   0.375E+01    0.123E+01
DAV:   5    -0.413965865988E+03   -0.75590E-01   -0.22039E+00 19432   0.229E+01    0.100E+01
DAV:   6    -0.413956258255E+03    0.96077E-02   -0.88078E-01 19536   0.181E+01    0.780E+00
DAV:   7    -0.413966056498E+03   -0.97982E-02   -0.42391E-01 19184   0.790E+00    0.706E+00
DAV:   8    -0.414009484755E+03   -0.43428E-01   -0.13298E-01 19080   0.677E+00    0.585E+00
DAV:   9    -0.413975843284E+03    0.33641E-01   -0.23619E-01 19016   0.675E+00    0.366E+00
DAV:  10    -0.413941351836E+03    0.34491E-01   -0.92728E-02 19192   0.412E+00    0.253E+00
DAV:  11    -0.413944269347E+03   -0.29175E-02   -0.31811E-02 18752   0.307E+00    0.196E+00
DAV:  12    -0.413948694772E+03   -0.44254E-02   -0.20407E-02 19176   0.336E+00    0.145E+00
DAV:  13    -0.413945160323E+03    0.35344E-02   -0.17488E-02 18984   0.380E+00    0.899E-01
DAV:  14    -0.413942003806E+03    0.31565E-02   -0.14733E-02 19232   0.244E+00    0.598E-01
DAV:  15    -0.413940612398E+03    0.13914E-02   -0.52125E-03 19240   0.115E+00    0.428E-01
DAV:  16    -0.413939766283E+03    0.84611E-03   -0.18476E-03 19016   0.600E-01    0.319E-01
DAV:  17    -0.413937868516E+03    0.18978E-02   -0.19930E-03 19248   0.136E+00    0.167E-01
DAV:  18    -0.413937148765E+03    0.71975E-03   -0.30181E-03 19192   0.103E+00    0.990E-02
DAV:  19    -0.413937013654E+03    0.13511E-03   -0.12507E-03 19064   0.427E-01    0.104E-01
DAV:  20    -0.413936920528E+03    0.93126E-04   -0.39340E-04 16736   0.364E-01    0.166E-01
DAV:  21    -0.413936708299E+03    0.21223E-03   -0.31698E-04 15088   0.431E-01    0.787E-02
DAV:  22    -0.413936758328E+03   -0.50029E-04   -0.59367E-04 17040   0.304E-01    0.312E-02
DAV:  23    -0.413936820886E+03   -0.62558E-04   -0.20999E-04 17288   0.162E-01    0.259E-02
DAV:  24    -0.413936876133E+03   -0.55247E-04   -0.30715E-05  9872   0.153E-01    0.267E-02
DAV:  25    -0.413936962032E+03   -0.85899E-04   -0.14327E-04 14120   0.903E-02    0.171E-02
DAV:  26    -0.413937000980E+03   -0.38948E-04   -0.28707E-05 10624   0.720E-02    0.227E-02
DAV:  27    -0.413937071791E+03   -0.70811E-04   -0.31708E-05  9800   0.748E-02    0.134E-02
DAV:  28    -0.413937111762E+03   -0.39971E-04   -0.49903E-05 10872   0.824E-02    0.134E-02
DAV:  29    -0.413937162790E+03   -0.51028E-04   -0.74287E-05 11448   0.822E-02    0.155E-02
DAV:  30    -0.413937145968E+03    0.16822E-04   -0.59327E-05 11752   0.599E-02    0.108E-02
DAV:  31    -0.413937154870E+03   -0.89023E-05   -0.18897E-05  9880   0.405E-02
   1 F= -.41393715E+03 E0= -.41393562E+03  d E =-.306341E-02  mag=    -5.6923

  FREE ENERGIE OF THE ION-ELECTRON SYSTEM (eV)
  ---------------------------------------------------
  free  energy   TOTEN  =      -413.93715487 eV

  energy  without entropy=     -413.93409146  energy(sigma->0) =     -413.93562316

 dipolmoment           0.000000      0.000000      0.322961 electrons x Angstroem

 POSITION                                       TOTAL-FORCE (eV/Angst)
 -----------------------------------------------------------------------------------
      0.74436      0.38168      8.15012         0.014431      0.016108      0.102040
      3.39189      1.59578      8.15366        -0.030445      0.045030      0.154822
      1.23918      3.40243      8.62980         0.000550      0.051044      0.191778
      3.00036      4.36153     10.82412        -0.398315      0.126816     -0.263485
      1.58162      1.84946     10.59407        -0.010172      0.028113      0.145069
      4.45031      1.96335     10.86197         0.035153     -0.472299     -0.308050
      0.00975      4.42799     10.84951         0.452168      0.144731     -0.317389
      1.49113      0.18964     12.98966         0.114593      0.354147     -0.395992
      4.42130      0.41192     13.20983        -0.132595     -0.377511     -0.757615
     -0.09701      2.60571     13.21028         0.537139      0.198839     -0.628583
      3.14605      2.62917     13.21298        -0.440904     -0.017539     -0.483991
      3.12625      1.16885     15.61911         0.299537     -0.111096     -0.382659
     -0.07971      1.16292     15.63133        -0.303002     -0.053156     -0.344168
     -1.36229      3.33388     15.68024         0.040873     -0.135384     -0.354720
      1.53005      3.49636     15.89745        -0.052833      0.250787     -0.176993
      1.53517      1.78982     17.70341         0.004527     -0.018756     -0.023380
      4.42081      1.88142     17.77697        -0.003737      0.189375      0.117817
      2.99431      4.22794     17.96726         0.049072      0.008778      0.042670
      0.08350      4.24598     17.98701        -0.084491     -0.063315      0.052900
      1.39143      0.77083     20.11151         0.020246      0.001424      0.055683
      1.75710      1.64789      8.74487         0.016489     -0.008271     -0.122895
      1.48197      3.62736     10.46489        -0.047864     -0.000306     -0.308842
      4.42765      1.86651     14.43145        -0.026161     -0.105170      1.304311
      2.99218      2.66174     16.80910         0.107138     -0.043452      0.050506
      0.06850      2.66263     16.82576        -0.107953     -0.060178      0.041593
      1.49180      0.12762     18.50907        -0.032570     -0.016294     -0.025735
     -1.32494      3.45326      9.04809         0.006056     -0.008083     -0.180664
      1.59668      2.92129     19.65190        -0.006243      0.035623     -0.019380
      1.51451      3.60311     13.88109         0.076690     -0.106957      0.926895
      1.51853      0.14689     15.03042        -0.012589      0.185658      0.202277
      4.64280      0.18774      8.13454        -0.016722     -0.016561     -0.152558
      0.07168      1.03603     11.91111        -0.654174      0.106899      0.397736
      2.95742      1.05022     11.97647         0.727042      0.272719      0.218559
     -1.36595      3.57251     11.98849        -0.180471     -0.417265      1.604377
      4.40053      0.14757     16.98004         0.007686     -0.008944     -0.367990
      4.49114      1.54107     20.57279         0.031852      0.024446      0.006056
 -----------------------------------------------------------------------------------
    total drift:                               -0.002552      0.002380     -0.037275

 magnetization (x)

# of ion       s       p       d       f       tot
--------------------------------------------------
    1        0.004   0.064   0.003   0.000   0.071
    2        0.003   0.059   0.003   0.000   0.065
    3        0.004   0.035   0.002   0.000   0.042
    4       -0.014  -0.125  -0.003   0.000  -0.142
    5       -0.011  -0.088  -0.002   0.000  -0.101
    6       -0.019  -0.281  -0.003   0.000  -0.303
    7       -0.013  -0.122  -0.003   0.000  -0.138
    8       -0.016  -0.276   0.000   0.000  -0.292
    9       -0.011  -0.184   0.002   0.000  -0.192
   10       -0.010  -0.170   0.002   0.000  -0.179
   11       -0.010  -0.171   0.001   0.000  -0.180
   12       -0.003  -0.047   0.003   0.000  -0.048
   13       -0.003  -0.046   0.003   0.000  -0.046
   14        0.002   0.015   0.003   0.000   0.021
   15       -0.003  -0.044   0.002   0.000  -0.045
   16        0.000   0.003   0.000   0.000   0.003
   17       -0.007  -0.133  -0.002   0.000  -0.141
   18       -0.007  -0.088  -0.001   0.000  -0.096
   19       -0.007  -0.087  -0.001   0.000  -0.095
   20        0.002   0.087   0.000   0.000   0.089
   21        0.004   0.005   0.000   0.000   0.009
   22       -0.003  -0.007   0.000   0.000  -0.010
   23        0.002   0.002   0.000   0.000   0.004
   24        0.000   0.001   0.000   0.000   0.001
   25        0.000   0.001   0.000   0.000   0.001
   26       -0.001  -0.002   0.000   0.000  -0.003
   27       -0.001  -0.001  -0.000   0.000  -0.002
   28       -0.001  -0.000  -0.001   0.000  -0.003
   29        0.019   0.035   4.303  -0.000   4.356
   30        0.021   0.037   4.304   0.000   4.362
   31        0.011   0.037   3.577  -0.000   3.624
   32       -0.016  -0.011  -4.146  -0.000  -4.173
   33       -0.015  -0.011  -4.149  -0.000  -4.175
   34       -0.015  -0.015  -4.168  -0.000  -4.199
   35       -0.016  -0.015  -4.204   0.000  -4.235
   36        0.022   0.000  -0.001   0.000   0.021
--------------------------------------------------
tot         -0.106  -1.543  -4.477  -0.001  -6.127
```

The slab's point 3:

```
       N       E                     dE             d eps       ncg     rms          rms(c)
DAV:   1    -0.403102893065E+03   -0.40310E+03   -0.51636E+02 17104   0.306E+02    0.144E+01
DAV:   2    -0.412861459557E+03   -0.97586E+01   -0.98906E+01 19088   0.508E+01    0.502E+00
DAV:   3    -0.413739414607E+03   -0.87796E+00   -0.82407E+00 19272   0.205E+01    0.368E+00
DAV:   4    -0.413877612489E+03   -0.13820E+00   -0.12921E+00 19528   0.840E+00    0.259E+00
DAV:   5    -0.413894997799E+03   -0.17385E-01   -0.28016E-01 19144   0.502E+00    0.183E+00
DAV:   6    -0.413896872711E+03   -0.18749E-02   -0.97089E-02 19336   0.350E+00    0.969E-01
DAV:   7    -0.413900799270E+03   -0.39266E-02   -0.46614E-02 19240   0.227E+00    0.399E-01
DAV:   8    -0.413902953864E+03   -0.21546E-02   -0.13788E-02 19136   0.135E+00    0.210E-01
DAV:   9    -0.413903252650E+03   -0.29879E-03   -0.36382E-03 19152   0.725E-01    0.146E-01
DAV:  10    -0.413903392176E+03   -0.13953E-03   -0.11172E-03 19128   0.420E-01    0.826E-02
DAV:  11    -0.413903467691E+03   -0.75515E-04   -0.44798E-04 18608   0.241E-01    0.509E-02
DAV:  12    -0.413903578051E+03   -0.11036E-03   -0.13582E-04 15224   0.191E-01    0.338E-02
DAV:  13    -0.413903669344E+03   -0.91293E-04   -0.97728E-05 14384   0.106E-01    0.211E-02
DAV:  14    -0.413903737751E+03   -0.68407E-04   -0.46496E-05 11680   0.728E-02    0.167E-02
DAV:  15    -0.413903803415E+03   -0.65663E-04   -0.97825E-06  8944   0.583E-02    0.114E-02
DAV:  16    -0.413903858156E+03   -0.54742E-04   -0.28502E-05  9768   0.480E-02    0.956E-03
DAV:  17    -0.413903889911E+03   -0.31754E-04   -0.11086E-05  8784   0.444E-02    0.877E-03
DAV:  18    -0.413903934330E+03   -0.44420E-04   -0.98505E-06  9040   0.464E-02    0.776E-03
DAV:  19    -0.413903982836E+03   -0.48506E-04   -0.23638E-05  9096   0.488E-02    0.694E-03
DAV:  20    -0.413904019058E+03   -0.36221E-04   -0.31582E-05  9920   0.564E-02    0.620E-03
DAV:  21    -0.413904035009E+03   -0.15952E-04   -0.26431E-05  9832   0.508E-02    0.466E-03
DAV:  22    -0.413904029792E+03    0.52173E-05   -0.25532E-05  9952   0.429E-02
   1 F= -.41390403E+03 E0= -.41390261E+03  d E =-.283940E-02  mag=    -5.7141

  FREE ENERGIE OF THE ION-ELECTRON SYSTEM (eV)
  ---------------------------------------------------
  free  energy   TOTEN  =      -413.90402979 eV

  energy  without entropy=     -413.90119039  energy(sigma->0) =     -413.90261009

 dipolmoment           0.000000      0.000000      0.315415 electrons x Angstroem
```

The whole job in r²SCAN+rVV10+U, with the crystal's run, took 356 minutes on a machine with 16 CPU cores. For each point the relaxation's driver returned the following. Its force is the largest on a free atom, after the crystal's are taken off.

| Point | Energy (eV) | Work added back (eV) | Largest force (eV/Å) | Surface energy (J/m²) | Expected further fall (J/m²) | Electronic cycles |
| --- | --- | --- | --- | --- | --- | --- |
| 1 | −413.8806 | −0.1163 | 0.611 | 1.2144 | 0.0299 | 35 |
| 2 | −413.9356 | −0.1150 | 0.606 | 1.1998 | 0.0314 | 31 |
| 3 | −413.9026 | −0.1202 | 0.810 | 1.2074 | 0.0316 | 22 |

At the lowest point, γ = (E_slab + W − N e_crystal)/2A = (−413.9356 + (−0.1150) − 36 × (−11.62384))/(2 × 29.43) = 0.07489 eV/Å², or 1.200 J/m². The later steps didn't lower it. PET-OMat gave 0.959. The largest force on a held atom is 1.67 eV/Å. The relaxation was stopped before it finished, and a further step is expected to gain 0.031 J/m², so this is an upper bound.

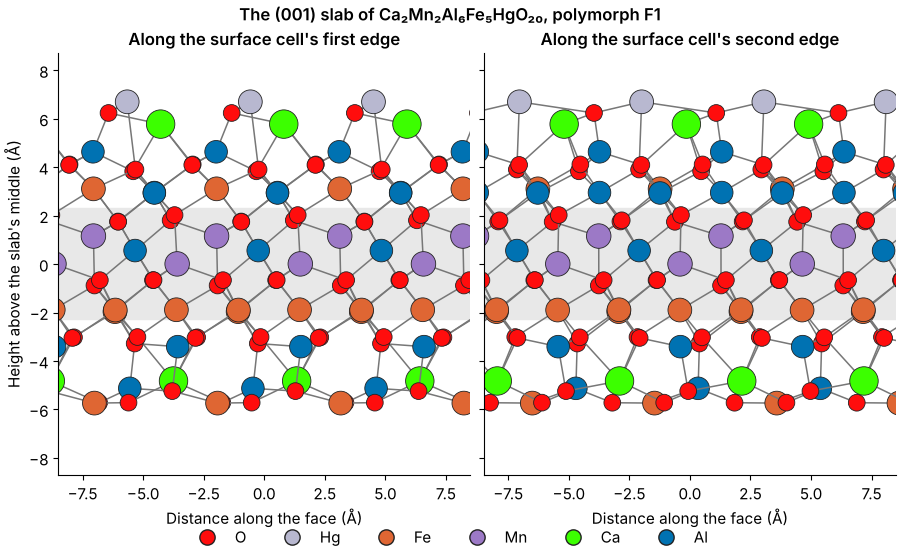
The (001) slab at its lowest point in DFT, seen edge on from two directions, with vacuum above and below. The grey band spans the atoms that were held where the crystal has them.

The crystal has a gap of 1.04 eV, but this slab has none. The vacuum levels of its two sides differ by 1.97 eV, so it is polar, and charge can cross it by an amount that depends on the thickness. PET-OMat has no long-range field and can't test that, so this γ is rough and has no error bar.



To test the mesh, the first point is run again on 6×6×1, with the crystal on 6×6×3. The crystal's energy and then the slab's:

```
  FREE ENERGIE OF THE ION-ELECTRON SYSTEM (eV)
  ---------------------------------------------------
  free  energy   TOTEN  =      -418.45816184 eV

  energy  without entropy=     -418.45816184  energy(sigma->0) =     -418.45816184

  FREE ENERGIE OF THE ION-ELECTRON SYSTEM (eV)
  ---------------------------------------------------
  free  energy   TOTEN  =      -413.88757231 eV

  energy  without entropy=     -413.88592709  energy(sigma->0) =     -413.88674970
```

With −0.1161 eV of work added back, they give 1.2128 J/m² against 1.2144, a change of −0.0016.

Once relaxed it has Hg and O outermost on top and Fe and O below. The atom that moved most is Fe 31, by 1.69 Å. The atoms are numbered in the order of VASP's output. In the table x and y lie in the face and z is the height above the slab's middle, all in Å. The move is from the atom's place in the crystal, and a positive outward move is away from the middle. Neighbours are counted out to the bonds' cutoffs.

| Atom | x | y | z | Move | Outward | Neighbours in the crystal, as cut and relaxed |
| --- | --- | --- | --- | --- | --- | --- |
| O 1 | 0.744 | 0.382 | −5.724 | 1.199 | −0.457 | 5, 3, 3 |
| O 2 | 3.392 | 1.596 | −5.721 | 0.585 | −0.317 | 4, 3, 3 |
| O 3 | 1.239 | 3.402 | −5.245 | 0.390 | +0.024 | 3, 3, 4 |
| O 4 | 3.000 | 4.362 | −3.050 | 0.078 | −0.052 | 4, 4, 4 |
| O 5 | 1.582 | 1.849 | −3.280 | 0.182 | +0.178 | 4, 4, 4 |
| O 6 | 4.450 | 1.963 | −3.012 | 0.115 | −0.087 | 4, 4, 4 |
| O 7 | 0.010 | 4.428 | −3.025 | 0.172 | +0.130 | 4, 4, 4 |
| O 8 | 1.491 | 0.190 | −0.885 | held |  | 4, 4, 4 |
| O 9 | 4.421 | 0.412 | −0.665 | held |  | 4, 4, 4 |
| O 10 | −0.097 | 2.606 | −0.664 | held |  | 4, 4, 4 |
| O 11 | 3.146 | 2.629 | −0.661 | held |  | 4, 4, 4 |
| O 12 | 3.126 | 1.169 | 1.745 | held |  | 4, 4, 4 |
| O 13 | −0.080 | 1.163 | 1.757 | held |  | 4, 4, 4 |
| O 14 | −1.362 | 3.334 | 1.806 | held |  | 4, 4, 4 |
| O 15 | 1.530 | 3.496 | 2.023 | held |  | 4, 4, 4 |
| O 16 | 1.535 | 1.790 | 3.829 | 0.074 | −0.055 | 4, 4, 4 |
| O 17 | 4.421 | 1.881 | 3.903 | 0.008 | +0.006 | 4, 4, 4 |
| O 18 | 2.994 | 4.228 | 4.093 | 0.034 | +0.016 | 4, 4, 4 |
| O 19 | 0.084 | 4.246 | 4.113 | 0.035 | +0.034 | 4, 4, 4 |
| O 20 | 1.391 | 0.771 | 6.237 | 0.202 | +0.078 | 5, 4, 4 |
| Al 21 | 1.757 | 1.648 | −5.129 | 1.536 | −1.235 | 4, 3, 4 |
| Al 22 | 1.482 | 3.627 | −3.409 | 0.154 | −0.136 | 4, 4, 4 |
| Al 23 | 4.428 | 1.867 | 0.557 | held |  | 6, 6, 6 |
| Al 24 | 2.992 | 2.662 | 2.935 | 0.018 | −0.005 | 6, 6, 6 |
| Al 25 | 0.069 | 2.663 | 2.951 | 0.015 | +0.008 | 6, 6, 6 |
| Al 26 | 1.492 | 0.128 | 4.635 | 0.140 | +0.139 | 4, 4, 4 |
| Ca 27 | −1.325 | 3.453 | −4.826 | 1.553 | +0.017 | 6, 6, 6 |
| Ca 28 | 1.597 | 2.921 | 5.778 | 0.255 | −0.205 | 6, 4, 4 |
| Mn 29 | 1.515 | 3.603 | 0.007 | held |  | 4, 4, 4 |
| Mn 30 | 1.519 | 0.147 | 1.156 | held |  | 4, 4, 4 |
| Fe 31 | 4.643 | 0.188 | −5.740 | 1.685 | +0.725 | 3, 3, 3 |
| Fe 32 | 0.072 | 1.036 | −1.963 | held |  | 6, 6, 6 |
| Fe 33 | 2.957 | 1.050 | −1.898 | held |  | 6, 6, 6 |
| Fe 34 | −1.366 | 3.573 | −1.886 | held |  | 6, 6, 6 |
| Fe 35 | 4.401 | 0.148 | 3.106 | 0.063 | +0.063 | 6, 6, 6 |
| Hg 36 | 4.491 | 1.541 | 6.698 | 0.383 | +0.334 | 4, 3, 3 |

These are the cut slab's bonds that have an atom within 2 Å of the outermost ones, with the same pairs of atoms after relaxing.

| Bond | Count | Mean and range as cut (Å) | Relaxed (Å) |
| --- | --- | --- | --- |
| Al–O | 5 | 1.758 (1.73 to 1.79) | 1.779 (1.73 to 1.86) |
| Ca–O | 10 | 2.507 (2.34 to 2.70) | 2.712 (2.21 to 3.83) |
| Fe–O | 3 | 1.902 (1.89 to 1.93) | 2.348 (1.88 to 3.26) |
| Hg–O | 3 | 2.838 (2.52 to 3.02) | 2.960 (2.82 to 3.23) |

No surface stress is taken from this slab, since a held atom is under more than 0.5 eV/Å or has lost a neighbour.

### What the slabs give

| Face | DFT (J/m²) | PET-OMat (J/m²) | Ratio | 2γ in DFT (meV/Å²) |
| --- | --- | --- | --- | --- |
| (001) | 1.200 | 0.959 | 1.25 | 149.8 |

The least work that parts the crystal along (001) is that of making two faces, 2γ = 2.400 J/m², or less once the slab is fully relaxed.

### Result

The one face calculated in r²SCAN+rVV10+U, (001), has roughly 1.20 J/m², with Hg and O outermost on top and Fe and O below. Its cut breaks 1 Al–O bond, 2 Ca–O bonds and 1 Hg–O bond in each surface cell. Making two such faces takes at most 2γ = 2.40 J/m², or 150 meV/Å². PET-OMat gives 0.96 for it. In PET-OMat the 12 faces run from 0.96 to 1.76 J/m².

By PET-OMat's energies the equilibrium crystal has the most area on (001) (33% of its area), (010) (24%) and (1 0 −1) (19%), with a mean of 1.08 J/m².

### Limits

The faces are clean, in vacuum and at 0 K, and have the crystal's own composition. A rearrangement that one shake missed, a reconstruction in a larger cell, another termination or adsorbed molecules could lower them. The relaxation of (001) ended with forces of up to 0.61 eV/Å. Its next step was expected to gain 0.031 J/m², and later ones could gain more. The two sides of (001) differ, so its energy is their mean. The (001) slab is polar and has lost the crystal's gap, so its γ may change with the thickness, and a real face would probably reconstruct or take up ions. Spin–orbit coupling is left out, though it is strong in Hg.

Further known sources of error: forms, sites, paths or phases that the search missed.
